# Simulated properties of MnV3Pd2F21, polymorph S237

The nominal charges in MnV3Pd2F21 are Mn +2, V +5, Pd +2 and F -1. A structure search gave the polymorphs and their orderings their names. “The learned potential” is the interatomic potential of that search. These logs supplement a report on the compound, whose other calculations supply the inputs that aren't derived here.

S237, an ordered state, as relaxed in r²SCAN+rVV10 with no U, in fractional coordinates:
P-1; a 8.446, b 9.719, c 11.066, α 66.7, β 69.8, γ 66.0
Mn 2i 0.315 0.360 0.214
V 2i 0.849 0.462 0.372
V 2i 0.776 0.243 0.024
V 2i 0.581 0.070 0.749
Pd 1b 0.000 0.000 0.500
Pd 2i 0.351 0.854 0.617
Pd 1c 0.000 0.500 0.000
F 2i 0.006 0.171 0.986
F 2i 0.626 0.522 0.385
F 2i 0.106 0.438 0.812
F 2i 0.831 0.014 0.676
F 2i 0.843 0.351 0.539
F 2i 0.791 0.389 0.087
F 2i 0.356 0.124 0.792
F 2i 0.769 0.395 0.855
F 2i 0.165 0.049 0.552
F 2i 0.546 0.657 0.678
F 2i 0.885 0.620 0.647
F 2i 0.238 0.895 0.795
F 2i 0.138 0.376 0.607
F 2i 0.596 0.236 0.758
F 2i 0.438 0.820 0.436
F 2i 0.893 0.291 0.328
F 2i 0.378 0.051 0.097
F 2i 0.486 0.651 0.926
F 2i 0.599 0.898 0.706
F 2i 0.804 0.661 0.884
F 2i 0.713 0.121 0.985
Mn has 6 F at 1.83–2.19 Å; V has 6 F at 1.70–2.02 Å; Pd has 4 or 6 F at 1.95–2.18 Å.
By those neighbours, no two Mn share an anion; no two V share an anion; the Pd polyhedra share corners with one another and form isolated groups. All the bonds between cations and anions together form sheets.

A calculation below may use another cell or other axes, or relax the structure again.

## Thermal expansion and heat capacity of polymorph S237

The phonons here are calculated in the learned interatomic potential that was used for the structure search.

A harmonic crystal doesn't expand. A real one does because its frequencies change with strain, so that straining it can lower the phonons' free energy at the cost of some elastic energy. Two routes are taken. The first expands to first order about the static structure, which gives every direction. The second finds the least of the free energy over several volumes, which also gives the bulk modulus against temperature, but it keeps the static shape of the cell at each volume. Neither includes the change of frequency that the phonons' own amplitudes bring.

### Polymorph S237

The structure (P-1, 54 atoms) was taken from DFT and relaxed again in the learned potential, since phonons need a structure at rest in the forces that are used. Its volume went from 13.764 to 14.119 Å³ per atom, a change of 2.6%, and the furthest that an atom moved within the cell was 0.148 Å. The conventional cell is then a = 8.457, b = 9.969 and c = 11.125 Å, with α = 66.1°, β = 69.6° and γ = 65.7°.

The force constants come from moving each of the 54 atoms of the primitive cell by ±0.02 Å along three axes, in a supercell of 3078 atoms whose shortest repeat is 36.8 Å. On a mesh of 8×6×6 wave vectors, which avoids Γ, the frequencies reach 24.78 THz and average 9.63 THz. The lowest is 0.09 THz, so none is imaginary.

The mesh's modes are spread as follows, per atom of the crystal. Each mode is divided among the elements by their shares of its kinetic energy.

| Frequency (THz) | All | F | V | Mn | Pd |
| --- | --- | --- | --- | --- | --- |
| 0.00 to 0.83 | 0.0408 | 0.0241 | 0.0074 | 0.0020 | 0.0073 |
| 0.83 to 1.65 | 0.1427 | 0.0930 | 0.0205 | 0.0050 | 0.0242 |
| 1.65 to 2.48 | 0.1671 | 0.1163 | 0.0191 | 0.0050 | 0.0267 |
| 2.48 to 3.30 | 0.1852 | 0.1335 | 0.0222 | 0.0050 | 0.0245 |
| 3.30 to 4.13 | 0.1578 | 0.1131 | 0.0132 | 0.0042 | 0.0272 |
| 4.13 to 4.96 | 0.1897 | 0.1415 | 0.0116 | 0.0102 | 0.0264 |
| 4.96 to 5.78 | 0.1626 | 0.1283 | 0.0076 | 0.0081 | 0.0186 |
| 5.78 to 6.61 | 0.1255 | 0.0954 | 0.0056 | 0.0115 | 0.0131 |
| 6.61 to 7.43 | 0.1624 | 0.1383 | 0.0115 | 0.0059 | 0.0067 |
| 7.43 to 8.26 | 0.1295 | 0.1032 | 0.0179 | 0.0031 | 0.0052 |
| 8.26 to 9.09 | 0.1951 | 0.1590 | 0.0248 | 0.0061 | 0.0051 |
| 9.09 to 9.91 | 0.2002 | 0.1652 | 0.0263 | 0.0056 | 0.0032 |
| 9.91 to 10.74 | 0.1731 | 0.1488 | 0.0143 | 0.0055 | 0.0046 |
| 10.74 to 11.56 | 0.0795 | 0.0714 | 0.0042 | 0.0012 | 0.0027 |
| 11.56 to 12.39 | 0.0741 | 0.0601 | 0.0061 | 0.0038 | 0.0041 |
| 12.39 to 13.21 | 0.0131 | 0.0123 | 0.0002 | 0.0000 | 0.0005 |
| 13.21 to 14.04 | 0.0590 | 0.0538 | 0.0022 | 0.0005 | 0.0025 |
| 14.04 to 14.87 | 0.0204 | 0.0184 | 0.0014 | 0.0004 | 0.0003 |
| 14.87 to 15.69 | 0.1258 | 0.1054 | 0.0092 | 0.0019 | 0.0093 |
| 15.69 to 16.52 | 0.0439 | 0.0355 | 0.0035 | 0.0011 | 0.0037 |
| 16.52 to 17.34 | 0.0703 | 0.0564 | 0.0027 | 0.0076 | 0.0036 |
| 17.34 to 18.17 | 0.0766 | 0.0628 | 0.0036 | 0.0087 | 0.0015 |
| 18.17 to 19.00 | 0.0607 | 0.0487 | 0.0049 | 0.0063 | 0.0009 |
| 19.00 to 19.82 | 0.0284 | 0.0243 | 0.0029 | 0.0011 | 0.0001 |
| 19.82 to 20.65 | 0.0202 | 0.0176 | 0.0022 | 0.0003 | 0.0000 |
| 20.65 to 21.47 | 0.0370 | 0.0262 | 0.0105 | 0.0003 | 0.0000 |
| 21.47 to 22.30 | 0.0256 | 0.0194 | 0.0061 | 0.0001 | 0.0000 |
| 22.30 to 23.13 | 0.0692 | 0.0502 | 0.0187 | 0.0002 | 0.0001 |
| 23.13 to 23.95 | 0.0765 | 0.0529 | 0.0234 | 0.0002 | 0.0000 |
| 23.95 to 24.78 | 0.0880 | 0.0584 | 0.0293 | 0.0002 | 0.0001 |

#### Heat capacity and entropy

With x = hν/kT, a mode adds k·x²eˣ/(eˣ − 1)² to the heat capacity, k[x/(eˣ − 1) − ln(1 − e⁻ˣ)] to the entropy, and hν/2 + kT ln(1 − e⁻ˣ) to the free energy. These are averaged over the mesh, and given per atom. The mean square frequency is 135.60 THz², which corresponds to a Debye temperature of (h/k)·√(5⟨ν²⟩/3) = 721 K.

| T (K) | Free energy (meV) | Energy (meV) | Entropy (k) | Cv (k) | Cv (J/(g K)) |
| --- | --- | --- | --- | --- | --- |
| 0 | 59.72 | 59.72 | 0.0000 | 0.0000 | 0.0000 |
| 30 | 59.59 | 59.98 | 0.1536 | 0.2788 | 0.0764 |
| 40 | 59.41 | 60.28 | 0.2526 | 0.4156 | 0.1138 |
| 50 | 59.15 | 60.70 | 0.3600 | 0.5521 | 0.1512 |
| 75 | 58.07 | 62.25 | 0.6467 | 0.8806 | 0.2412 |
| 100 | 56.36 | 64.47 | 0.9415 | 1.1761 | 0.3222 |
| 125 | 54.02 | 67.29 | 1.2320 | 1.4299 | 0.3917 |
| 150 | 51.06 | 70.60 | 1.5122 | 1.6443 | 0.4504 |
| 200 | 43.40 | 78.45 | 2.0336 | 1.9776 | 0.5417 |
| 250 | 33.61 | 87.51 | 2.5019 | 2.2158 | 0.6069 |
| 300 | 21.91 | 97.45 | 2.9219 | 2.3874 | 0.6539 |
| 350 | 8.49 | 108.02 | 3.2998 | 2.5126 | 0.6882 |
| 400 | −6.48 | 119.05 | 3.6417 | 2.6053 | 0.7136 |
| 450 | −22.85 | 130.43 | 3.9528 | 2.6752 | 0.7328 |
| 500 | −40.50 | 142.08 | 4.2376 | 2.7289 | 0.7475 |
| 600 | −79.25 | 165.95 | 4.7422 | 2.8038 | 0.7680 |
| 700 | −122.03 | 190.33 | 5.1783 | 2.8521 | 0.7812 |
| 800 | −168.34 | 215.06 | 5.5614 | 2.8848 | 0.7902 |
| 900 | −217.76 | 240.02 | 5.9026 | 2.9078 | 0.7965 |
| 1000 | −269.97 | 265.15 | 6.2099 | 2.9247 | 0.8011 |

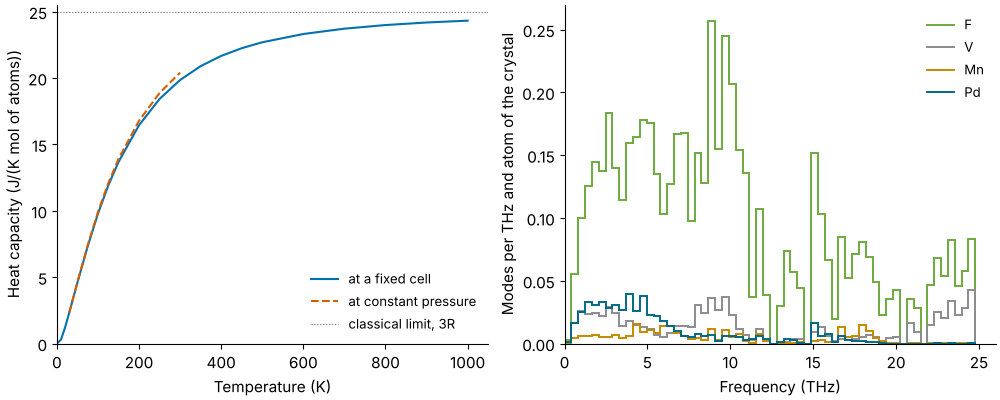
The lattice's heat capacity in S237 (left), and the density of the phonons from which it comes, divided among the elements by their shares of each mode's kinetic energy (right). The curve at constant pressure ends before the strain from warming passes 1.7% in the mean or 3% in one direction.

#### Stiffness

The cell was strained by ±0.6% in each of the six Voigt directions, with shears as engineering strains, and its atoms were relaxed each time. x, y and z are the Cartesian axes in which the conventional cell's unit vectors are a = (1.000, 0.000, 0.000), b = (0.411, 0.912, 0.000), c = (0.349, 0.288, 0.892). Stresses are in GPa, and positive in tension.

| Strain | xx | yy | zz | yz | xz | xy | Energy (meV/atom) | Largest shift (Å) |
| --- | --- | --- | --- | --- | --- | --- | --- | --- |
| +xx | 0.228 | 0.050 | 0.071 | −0.018 | −0.008 | −0.005 | 0.062 | 0.025 |
| −xx | −0.231 | −0.055 | −0.074 | 0.018 | 0.009 | 0.005 | 0.062 | 0.024 |
| +yy | 0.050 | 0.094 | 0.049 | −0.021 | −0.002 | −0.017 | 0.026 | 0.025 |
| −yy | −0.055 | −0.107 | −0.050 | 0.023 | 0.002 | 0.022 | 0.029 | 0.025 |
| +zz | 0.068 | 0.046 | 0.236 | −0.014 | 0.054 | 0.015 | 0.064 | 0.025 |
| −zz | −0.077 | −0.053 | −0.253 | 0.011 | −0.056 | −0.016 | 0.067 | 0.025 |
| +yz | −0.018 | −0.023 | −0.013 | 0.039 | −0.013 | 0.014 | 0.011 | 0.022 |
| −yz | 0.017 | 0.022 | 0.012 | −0.039 | 0.013 | −0.013 | 0.011 | 0.022 |
| +xz | −0.009 | −0.003 | 0.054 | −0.013 | 0.115 | −0.003 | 0.032 | 0.017 |
| −xz | 0.008 | 0.001 | −0.056 | 0.013 | −0.115 | 0.003 | 0.032 | 0.016 |
| +xy | −0.005 | −0.021 | 0.014 | 0.014 | −0.003 | 0.058 | 0.017 | 0.025 |
| −xy | 0.004 | 0.017 | −0.016 | −0.014 | 0.002 | −0.059 | 0.017 | 0.023 |

Each column of the stiffness is the difference between two such stresses over 0.012. So C₁₁ = (0.228 − (−0.231))/0.012 = 38.2 GPa. Making the matrix symmetric and giving it the relaxed structure's symmetry changes no entry by more than 0.1 GPa.

| C (GPa) | xx | yy | zz | yz | xz | xy |
| --- | --- | --- | --- | --- | --- | --- |
| xx | 38.2 | 8.8 | 12.1 | −3.0 | −1.4 | −0.8 |
| yy | 8.8 | 16.7 | 8.3 | −3.7 | −0.4 | −3.2 |
| zz | 12.1 | 8.3 | 40.7 | −2.1 | 9.2 | 2.6 |
| yz | −3.0 | −3.7 | −2.1 | 6.5 | −2.2 | 2.3 |
| xz | −1.4 | −0.4 | 9.2 | −2.2 | 19.1 | −0.5 |
| xy | −0.8 | −3.2 | 2.6 | 2.3 | −0.5 | 9.7 |

Its least eigenvalue is 4.6 GPa, so it resists every strain. Its inverse is the compliance S, and one over the sum of S's upper left nine entries is the static bulk modulus under even pressure, 12.3 GPa.

#### Grüneisen parameters

The force constants were calculated again in each of the twelve strained cells. A mode with eigenvector e and angular frequency ω then has γᵢ = −⟨e|∂D/∂εᵢ|e⟩/(2ω²) = −∂ln ω/∂εᵢ, where D is the dynamical matrix, and its volume parameter is the mean of γ along x, y and z. The optical modes at Γ are these. Modes within 0.005 THz share their mean. No separate long-range electric term is added to the phonons, so the splitting of longitudinal from transverse optical modes is missing at Γ and rough near it.

| Mode | THz | Mostly | γ xx | γ yy | γ zz | γ volume |
| --- | --- | --- | --- | --- | --- | --- |
| 4 | 0.85 | F 74% | −3.82 | 4.53 | 3.48 | 1.40 |
| 5 | 0.94 | F 72% | 1.87 | 7.80 | 0.86 | 3.51 |
| 6 | 1.10 | F 64% | 2.66 | 2.71 | 3.30 | 2.89 |
| 7 | 1.22 | F 62% | 1.21 | 0.12 | 3.85 | 1.73 |
| 8 | 1.39 | F 79% | 2.59 | 2.95 | 0.07 | 1.87 |
| 9 | 1.46 | F 81% | −1.10 | 4.30 | 0.40 | 1.20 |
| 10 | 1.59 | F 53% | −1.25 | 2.21 | 0.84 | 0.60 |
| 11 | 1.69 | F 76% | 2.43 | 3.17 | 0.73 | 2.11 |
| 12 | 1.79 | F 70% | 1.71 | 2.33 | −0.44 | 1.20 |
| 13 | 1.89 | F 85% | 0.78 | 1.78 | 1.81 | 1.46 |
| 14 | 1.93 | F 72% | 0.81 | 2.15 | 0.78 | 1.25 |
| 15 | 2.01 | F 69% | −0.32 | 2.79 | 0.37 | 0.95 |
| 16 | 2.29 | F 67% | 1.40 | 1.97 | 1.00 | 1.46 |
| 17 | 2.33 | F 65% | 0.15 | 1.34 | 1.61 | 1.03 |
| 18 | 2.36 | F 63% | 0.47 | 1.64 | 0.99 | 1.03 |
| 19 | 2.51 | F 53% | −0.21 | 1.47 | −0.07 | 0.40 |
| 20 | 2.58 | F 75% | 1.53 | 1.86 | 1.39 | 1.59 |
| 21 | 2.61 | F 84% | 1.06 | 1.41 | 0.97 | 1.15 |
| 22 | 2.67 | F 83% | 1.12 | 0.48 | −0.38 | 0.40 |
| 23 | 2.76 | F 73% | 1.08 | 1.50 | 1.31 | 1.30 |
| 24 | 2.79 | F 71% | 0.74 | 1.05 | 0.76 | 0.85 |
| 25 | 2.87 | F 82% | 1.53 | 2.22 | 1.56 | 1.77 |
| 26 | 3.00 | F 73% | 1.31 | 1.06 | 1.13 | 1.17 |
| 27 | 3.19 | F 59% | 0.16 | 1.17 | 0.71 | 0.68 |
| 28 | 3.20 | F 75% | 0.16 | 1.17 | 0.71 | 0.68 |
| 29 | 3.20 | F 67% | 0.16 | 1.17 | 0.71 | 0.68 |
| 30 | 3.34 | F 75% | 0.96 | 1.05 | 0.92 | 0.98 |
| 31 | 3.52 | F 79% | 0.71 | 1.11 | 1.85 | 1.22 |
| 32 | 3.57 | F 63% | 0.51 | 1.17 | 0.50 | 0.73 |
| 33 | 3.71 | F 70% | 0.85 | 1.00 | 0.65 | 0.83 |
| 34 | 3.81 | F 85% | 1.13 | 1.30 | 1.04 | 1.16 |
| 35 | 3.87 | F 62% | 0.46 | 0.65 | 0.66 | 0.59 |
| 36 | 4.03 | F 78% | 0.23 | 0.58 | 0.11 | 0.31 |
| 37 | 4.04 | F 67% | 0.05 | 0.68 | 0.54 | 0.42 |
| 38 | 4.17 | F 74% | 0.82 | 0.92 | 0.70 | 0.81 |
| 39 | 4.23 | F 73% | 0.22 | 0.82 | 0.73 | 0.59 |
| 40 | 4.39 | F 78% | 0.08 | 0.61 | 0.70 | 0.46 |
| 41 | 4.40 | F 70% | 0.08 | 0.61 | 0.70 | 0.46 |
| 42 | 4.49 | F 51% | 0.38 | 0.38 | 0.98 | 0.58 |
| 43 | 4.64 | F 83% | 0.97 | 0.75 | 1.54 | 1.09 |
| 44 | 4.72 | F 79% | 0.51 | 0.63 | 0.88 | 0.67 |
| 45 | 4.80 | F 89% | −0.10 | 0.78 | 1.09 | 0.59 |
| 46 | 4.81 | F 69% | 0.66 | 0.38 | 0.29 | 0.44 |
| 47 | 4.88 | F 68% | 0.42 | 0.49 | 0.93 | 0.61 |
| 48 | 4.94 | F 79% | 1.04 | 0.31 | 0.68 | 0.67 |
| 49 | 4.98 | F 62% | 0.22 | 0.38 | 0.51 | 0.37 |
| 50 | 5.03 | F 87% | 0.72 | 1.12 | 1.12 | 0.98 |
| 51 | 5.10 | F 69% | 0.39 | 0.27 | 0.53 | 0.40 |
| 52 | 5.30 | F 85% | 0.76 | 0.85 | 1.05 | 0.89 |
| 53 | 5.32 | F 85% | 0.17 | 0.53 | 1.14 | 0.62 |
| 54 | 5.40 | F 87% | 0.32 | 0.61 | 0.61 | 0.51 |
| 55 | 5.52 | F 75% | 0.36 | 0.51 | 0.50 | 0.46 |
| 56 | 5.57 | F 75% | −0.01 | 0.44 | 0.40 | 0.28 |
| 57 | 5.75 | F 74% | 0.59 | 0.13 | 0.55 | 0.42 |
| 58 | 5.99 | F 66% | 0.45 | 0.54 | 0.95 | 0.65 |
| 59 | 6.09 | F 73% | 0.37 | 0.63 | 0.90 | 0.64 |
| 60 | 6.19 | F 69% | 0.92 | 0.35 | 0.40 | 0.56 |
| 61 | 6.29 | F 75% | 0.40 | 0.25 | 0.15 | 0.27 |
| 62 | 6.40 | F 93% | 0.37 | 0.19 | 0.72 | 0.43 |
| 63 | 6.49 | F 83% | 0.18 | 0.24 | 0.23 | 0.22 |
| 64 | 6.67 | F 84% | −0.15 | 0.25 | 0.66 | 0.25 |
| 65 | 6.73 | F 85% | 0.41 | 0.35 | 0.26 | 0.34 |
| 66 | 6.83 | F 68% | 0.64 | 0.38 | 0.40 | 0.47 |
| 67 | 6.89 | F 87% | 0.22 | 0.43 | 0.41 | 0.35 |
| 68 | 7.02 | F 92% | 0.38 | 0.40 | 0.72 | 0.50 |
| 69 | 7.08 | F 85% | 0.50 | 0.46 | 0.34 | 0.43 |
| 70 | 7.14 | F 88% | 0.38 | 0.32 | 0.20 | 0.30 |
| 71 | 7.27 | F 88% | 0.72 | 0.47 | 0.44 | 0.55 |
| 72 | 7.41 | F 81% | 0.22 | 0.19 | 0.16 | 0.19 |
| 73 | 7.46 | F 87% | 0.62 | 0.39 | 0.49 | 0.50 |
| 74 | 7.72 | F 81% | 0.70 | 0.26 | 0.34 | 0.43 |
| 75 | 7.79 | F 82% | 0.31 | 0.26 | 0.43 | 0.34 |
| 76 | 7.85 | F 87% | 0.57 | 0.35 | 0.70 | 0.54 |
| 77 | 7.92 | F 70% | 0.16 | 0.04 | 0.00 | 0.07 |
| 78 | 8.05 | F 81% | 0.64 | 0.11 | 0.11 | 0.29 |
| 79 | 8.13 | F 76% | 0.36 | 0.17 | 0.11 | 0.21 |
| 80 | 8.23 | F 79% | −0.32 | 0.14 | −0.02 | −0.07 |
| 81 | 8.38 | F 73% | −0.05 | 0.16 | 0.12 | 0.07 |
| 82 | 8.47 | F 80% | 0.48 | 0.18 | 0.03 | 0.23 |
| 83 | 8.69 | F 76% | 0.30 | 0.27 | 0.22 | 0.26 |
| 84 | 8.79 | F 79% | 0.09 | 0.15 | 0.25 | 0.16 |
| 85 | 8.83 | F 84% | 0.54 | 0.28 | 0.46 | 0.43 |
| 86 | 8.88 | F 87% | 0.14 | 0.23 | 0.24 | 0.20 |
| 87 | 8.93 | F 92% | 0.20 | 0.30 | 0.18 | 0.23 |
| 88 | 8.95 | F 82% | 0.38 | 0.10 | −0.04 | 0.15 |
| 89 | 8.99 | F 77% | 0.03 | 0.15 | 0.45 | 0.21 |
| 90 | 9.03 | F 77% | 0.21 | 0.09 | 0.04 | 0.11 |
| 91 | 9.19 | F 89% | 0.27 | 0.19 | 0.26 | 0.24 |
| 92 | 9.20 | F 81% | 0.16 | 0.13 | 0.10 | 0.13 |
| 93 | 9.36 | F 84% | 0.10 | 0.22 | 0.00 | 0.11 |
| 94 | 9.46 | F 87% | 0.33 | 0.20 | 0.28 | 0.27 |
| 95 | 9.51 | F 91% | 0.20 | 0.19 | 0.02 | 0.14 |
| 96 | 9.61 | F 91% | 0.49 | 0.23 | 0.15 | 0.29 |
| 97 | 9.67 | F 79% | 0.42 | 0.14 | 0.16 | 0.24 |
| 98 | 9.71 | F 81% | 0.51 | 0.17 | 0.14 | 0.27 |
| 99 | 9.73 | F 85% | 0.33 | 0.09 | −0.05 | 0.12 |
| 100 | 9.86 | F 67% | 0.32 | 0.16 | 0.05 | 0.17 |
| 101 | 9.99 | F 74% | 0.18 | 0.30 | 0.34 | 0.27 |
| 102 | 10.07 | F 92% | 0.44 | 0.37 | 0.23 | 0.34 |
| 103 | 10.08 | F 81% | 0.58 | 0.22 | 0.05 | 0.28 |
| 104 | 10.16 | F 87% | 0.71 | 0.43 | 0.47 | 0.54 |
| 105 | 10.18 | F 94% | 0.72 | 0.31 | 0.32 | 0.45 |
| 106 | 10.28 | F 84% | 0.80 | 0.41 | 0.50 | 0.57 |
| 107 | 10.39 | F 87% | 0.56 | 0.54 | 0.70 | 0.60 |
| 108 | 10.45 | F 87% | 0.46 | 0.33 | 0.22 | 0.34 |
| 109 | 10.51 | F 85% | 0.58 | 0.30 | −0.03 | 0.28 |
| 110 | 10.75 | F 83% | 1.15 | 0.29 | 0.07 | 0.50 |
| 111 | 10.81 | F 93% | 0.33 | 0.47 | 0.77 | 0.52 |
| 112 | 10.85 | F 96% | 0.09 | 0.30 | 0.41 | 0.27 |
| 113 | 11.07 | F 93% | −0.01 | 0.28 | 0.64 | 0.30 |
| 114 | 11.27 | F 85% | 0.41 | 0.39 | 0.29 | 0.36 |
| 115 | 11.71 | F 91% | 0.82 | 0.30 | 0.42 | 0.51 |
| 116 | 11.92 | F 74% | 0.14 | 0.35 | 0.91 | 0.47 |
| 117 | 11.92 | F 77% | 0.46 | 0.31 | 0.61 | 0.46 |
| 118 | 12.09 | F 81% | 0.56 | 0.28 | 0.78 | 0.54 |
| 119 | 13.17 | F 94% | 0.77 | 0.05 | 0.34 | 0.39 |
| 120 | 13.42 | F 98% | 0.65 | −0.08 | 0.19 | 0.25 |
| 121 | 13.55 | F 87% | 0.58 | 0.06 | 0.26 | 0.30 |
| 122 | 13.91 | F 85% | 0.78 | 0.02 | 0.26 | 0.35 |
| 123 | 14.27 | F 90% | 0.54 | 0.04 | 0.35 | 0.31 |
| 124 | 14.91 | F 92% | 0.12 | −0.11 | 0.29 | 0.10 |
| 125 | 14.95 | F 91% | 0.16 | −0.09 | 0.02 | 0.03 |
| 126 | 15.17 | F 85% | 0.37 | 0.08 | 0.38 | 0.28 |
| 127 | 15.18 | F 76% | 0.37 | 0.08 | 0.38 | 0.28 |
| 128 | 15.38 | F 84% | 0.04 | 0.01 | 0.33 | 0.13 |
| 129 | 15.50 | F 77% | 0.11 | 0.17 | 0.75 | 0.34 |
| 130 | 15.65 | F 74% | 0.07 | 0.20 | 0.66 | 0.31 |
| 131 | 15.67 | F 88% | 0.10 | −0.05 | 0.36 | 0.13 |
| 132 | 15.80 | F 85% | 0.10 | −0.04 | 0.43 | 0.17 |
| 133 | 16.61 | F 79% | 0.26 | 0.04 | 0.22 | 0.17 |
| 134 | 16.69 | F 72% | 0.13 | 0.05 | 0.45 | 0.21 |
| 135 | 16.82 | F 83% | 0.02 | 0.04 | 0.44 | 0.17 |
| 136 | 17.33 | F 87% | 0.06 | 0.01 | 0.37 | 0.15 |
| 137 | 17.55 | F 87% | 0.10 | 0.08 | 0.27 | 0.15 |
| 138 | 17.76 | F 81% | 0.00 | −0.08 | 0.14 | 0.02 |
| 139 | 17.78 | F 73% | 0.23 | 0.05 | 0.08 | 0.12 |
| 140 | 17.97 | F 81% | 0.24 | 0.09 | 0.06 | 0.13 |
| 141 | 18.30 | F 85% | −0.12 | −0.04 | 0.27 | 0.04 |
| 142 | 18.41 | F 80% | 0.33 | 0.06 | 0.11 | 0.17 |
| 143 | 18.46 | F 78% | 0.47 | 0.03 | −0.03 | 0.16 |
| 144 | 19.16 | F 84% | 0.24 | 0.02 | 0.15 | 0.14 |
| 145 | 19.70 | F 87% | −0.14 | 0.01 | 0.00 | −0.04 |
| 146 | 19.94 | F 87% | −0.03 | −0.02 | −0.02 | −0.02 |
| 147 | 20.91 | F 67% | 0.18 | −0.01 | −0.08 | 0.03 |
| 148 | 20.95 | F 72% | 0.25 | 0.13 | −0.09 | 0.10 |
| 149 | 22.17 | F 75% | 0.28 | 0.10 | 0.13 | 0.17 |
| 150 | 22.34 | F 77% | 0.13 | 0.07 | 0.15 | 0.12 |
| 151 | 22.53 | F 72% | 0.04 | −0.06 | 0.16 | 0.05 |
| 152 | 22.66 | F 67% | 0.01 | −0.07 | 0.14 | 0.03 |
| 153 | 23.01 | F 75% | 0.07 | −0.02 | 0.12 | 0.06 |
| 154 | 23.04 | F 73% | 0.01 | −0.05 | 0.14 | 0.03 |
| 155 | 23.27 | F 77% | 0.08 | 0.08 | −0.05 | 0.04 |
| 156 | 23.35 | F 65% | −0.01 | 0.01 | 0.05 | 0.01 |
| 157 | 23.69 | F 65% | 0.09 | −0.03 | 0.14 | 0.07 |
| 158 | 24.02 | F 70% | 0.14 | 0.05 | 0.08 | 0.09 |
| 159 | 24.14 | F 66% | 0.21 | 0.05 | 0.13 | 0.13 |
| 160 | 24.24 | F 67% | 0.15 | 0.08 | 0.08 | 0.10 |
| 161 | 24.42 | F 65% | 0.14 | 0.06 | 0.24 | 0.15 |
| 162 | 24.58 | F 67% | 0.08 | 0.16 | 0.16 | 0.13 |

Over the whole mesh, with the branches numbered by frequency at each wave vector:

| Branch | Range (THz) | Mean γ | Its standard deviation | Heat capacity at 300 K (k) | Mostly |
| --- | --- | --- | --- | --- | --- |
| 1 | 0.09 to 0.77 | 2.35 | 1.40 | 0.992 | F 57% |
| 2 | 0.19 to 0.94 | 2.59 | 1.23 | 0.999 | F 60% |
| 3 | 0.29 to 1.04 | 2.30 | 1.02 | 0.998 | F 62% |
| 4 | 0.81 to 1.17 | 2.33 | 0.79 | 0.998 | F 64% |
| 5 | 0.92 to 1.28 | 2.13 | 0.62 | 0.997 | F 64% |
| 6 | 1.05 to 1.34 | 1.93 | 0.52 | 0.997 | F 63% |
| 7 | 1.19 to 1.41 | 1.91 | 0.45 | 0.996 | F 64% |
| 8 | 1.25 to 1.53 | 1.78 | 0.45 | 0.996 | F 66% |
| 9 | 1.33 to 1.61 | 1.44 | 0.43 | 0.995 | F 68% |
| 10 | 1.48 to 1.70 | 1.45 | 0.47 | 0.994 | F 69% |
| 11 | 1.58 to 1.82 | 1.61 | 0.37 | 0.994 | F 71% |
| 12 | 1.67 to 1.95 | 1.30 | 0.40 | 0.993 | F 69% |
| 13 | 1.75 to 2.01 | 1.34 | 0.28 | 0.992 | F 70% |
| 14 | 1.88 to 2.07 | 1.30 | 0.33 | 0.992 | F 71% |
| 15 | 1.96 to 2.18 | 1.15 | 0.33 | 0.991 | F 71% |
| 16 | 2.05 to 2.29 | 1.03 | 0.30 | 0.990 | F 67% |
| 17 | 2.14 to 2.36 | 1.02 | 0.29 | 0.989 | F 69% |
| 18 | 2.27 to 2.46 | 1.01 | 0.26 | 0.988 | F 67% |
| 19 | 2.36 to 2.55 | 0.96 | 0.31 | 0.987 | F 72% |
| 20 | 2.43 to 2.60 | 1.05 | 0.26 | 0.987 | F 73% |
| 21 | 2.50 to 2.66 | 0.98 | 0.26 | 0.986 | F 74% |
| 22 | 2.58 to 2.73 | 1.04 | 0.26 | 0.985 | F 75% |
| 23 | 2.66 to 2.79 | 1.14 | 0.24 | 0.984 | F 75% |
| 24 | 2.76 to 2.89 | 1.12 | 0.25 | 0.983 | F 76% |
| 25 | 2.81 to 2.98 | 1.14 | 0.25 | 0.982 | F 74% |
| 26 | 2.92 to 3.06 | 1.14 | 0.25 | 0.981 | F 70% |
| 27 | 2.97 to 3.17 | 0.97 | 0.21 | 0.980 | F 69% |
| 28 | 3.05 to 3.29 | 0.84 | 0.35 | 0.979 | F 69% |
| 29 | 3.11 to 3.35 | 0.71 | 0.25 | 0.978 | F 67% |
| 30 | 3.24 to 3.48 | 0.97 | 0.20 | 0.976 | F 77% |
| 31 | 3.40 to 3.62 | 0.81 | 0.18 | 0.974 | F 67% |
| 32 | 3.57 to 3.72 | 0.71 | 0.13 | 0.972 | F 71% |
| 33 | 3.64 to 3.81 | 0.77 | 0.16 | 0.971 | F 73% |
| 34 | 3.73 to 3.87 | 0.77 | 0.16 | 0.970 | F 71% |
| 35 | 3.79 to 3.96 | 0.80 | 0.17 | 0.969 | F 71% |
| 36 | 3.87 to 4.04 | 0.67 | 0.22 | 0.967 | F 71% |
| 37 | 3.96 to 4.13 | 0.62 | 0.19 | 0.966 | F 72% |
| 38 | 4.04 to 4.27 | 0.59 | 0.17 | 0.964 | F 75% |
| 39 | 4.10 to 4.36 | 0.62 | 0.19 | 0.963 | F 75% |
| 40 | 4.22 to 4.40 | 0.60 | 0.15 | 0.961 | F 74% |
| 41 | 4.27 to 4.47 | 0.54 | 0.13 | 0.960 | F 75% |
| 42 | 4.39 to 4.54 | 0.54 | 0.13 | 0.959 | F 73% |
| 43 | 4.46 to 4.66 | 0.68 | 0.19 | 0.957 | F 75% |
| 44 | 4.57 to 4.72 | 0.58 | 0.17 | 0.955 | F 73% |
| 45 | 4.59 to 4.81 | 0.64 | 0.18 | 0.954 | F 78% |
| 46 | 4.67 to 4.90 | 0.59 | 0.13 | 0.953 | F 73% |
| 47 | 4.77 to 4.93 | 0.62 | 0.14 | 0.951 | F 71% |
| 48 | 4.86 to 5.00 | 0.70 | 0.22 | 0.950 | F 78% |
| 49 | 4.95 to 5.16 | 0.72 | 0.23 | 0.947 | F 73% |
| 50 | 5.02 to 5.22 | 0.64 | 0.20 | 0.946 | F 77% |
| 51 | 5.11 to 5.31 | 0.57 | 0.16 | 0.944 | F 82% |
| 52 | 5.23 to 5.40 | 0.60 | 0.20 | 0.942 | F 83% |
| 53 | 5.31 to 5.42 | 0.54 | 0.19 | 0.941 | F 83% |
| 54 | 5.37 to 5.48 | 0.43 | 0.12 | 0.940 | F 84% |
| 55 | 5.47 to 5.60 | 0.46 | 0.10 | 0.937 | F 79% |
| 56 | 5.58 to 5.78 | 0.33 | 0.08 | 0.934 | F 73% |
| 57 | 5.69 to 5.88 | 0.45 | 0.25 | 0.932 | F 75% |
| 58 | 5.85 to 6.06 | 0.63 | 0.22 | 0.928 | F 74% |
| 59 | 5.92 to 6.16 | 0.44 | 0.14 | 0.925 | F 74% |
| 60 | 6.08 to 6.33 | 0.42 | 0.12 | 0.922 | F 73% |
| 61 | 6.22 to 6.39 | 0.53 | 0.13 | 0.919 | F 75% |
| 62 | 6.35 to 6.47 | 0.44 | 0.10 | 0.917 | F 76% |
| 63 | 6.46 to 6.58 | 0.32 | 0.08 | 0.914 | F 82% |
| 64 | 6.55 to 6.71 | 0.34 | 0.06 | 0.911 | F 82% |
| 65 | 6.66 to 6.80 | 0.37 | 0.09 | 0.909 | F 83% |
| 66 | 6.72 to 6.92 | 0.39 | 0.08 | 0.907 | F 84% |
| 67 | 6.82 to 6.99 | 0.41 | 0.09 | 0.904 | F 84% |
| 68 | 6.94 to 7.11 | 0.38 | 0.08 | 0.902 | F 88% |
| 69 | 7.04 to 7.15 | 0.30 | 0.07 | 0.899 | F 89% |
| 70 | 7.10 to 7.24 | 0.37 | 0.10 | 0.897 | F 88% |
| 71 | 7.18 to 7.34 | 0.52 | 0.14 | 0.895 | F 87% |
| 72 | 7.27 to 7.43 | 0.34 | 0.06 | 0.892 | F 82% |
| 73 | 7.41 to 7.74 | 0.35 | 0.07 | 0.886 | F 83% |
| 74 | 7.71 to 7.84 | 0.31 | 0.11 | 0.880 | F 81% |
| 75 | 7.79 to 7.89 | 0.36 | 0.10 | 0.879 | F 82% |
| 76 | 7.81 to 8.00 | 0.38 | 0.11 | 0.877 | F 81% |
| 77 | 7.92 to 8.10 | 0.21 | 0.09 | 0.874 | F 77% |
| 78 | 7.98 to 8.18 | 0.23 | 0.08 | 0.871 | F 77% |
| 79 | 8.11 to 8.28 | 0.25 | 0.10 | 0.868 | F 78% |
| 80 | 8.23 to 8.37 | 0.16 | 0.08 | 0.865 | F 77% |
| 81 | 8.35 to 8.43 | 0.19 | 0.07 | 0.862 | F 80% |
| 82 | 8.41 to 8.49 | 0.27 | 0.06 | 0.861 | F 80% |
| 83 | 8.47 to 8.75 | 0.34 | 0.12 | 0.855 | F 80% |
| 84 | 8.70 to 8.79 | 0.21 | 0.05 | 0.852 | F 81% |
| 85 | 8.77 to 8.85 | 0.23 | 0.13 | 0.850 | F 84% |
| 86 | 8.84 to 8.92 | 0.15 | 0.06 | 0.847 | F 82% |
| 87 | 8.89 to 8.96 | 0.16 | 0.06 | 0.846 | F 86% |
| 88 | 8.94 to 9.02 | 0.14 | 0.05 | 0.844 | F 83% |
| 89 | 8.97 to 9.08 | 0.16 | 0.06 | 0.843 | F 81% |
| 90 | 9.03 to 9.12 | 0.19 | 0.05 | 0.841 | F 82% |
| 91 | 9.16 to 9.29 | 0.18 | 0.06 | 0.836 | F 83% |
| 92 | 9.21 to 9.34 | 0.15 | 0.03 | 0.834 | F 82% |
| 93 | 9.31 to 9.43 | 0.16 | 0.04 | 0.832 | F 82% |
| 94 | 9.42 to 9.55 | 0.22 | 0.05 | 0.829 | F 85% |
| 95 | 9.50 to 9.60 | 0.19 | 0.05 | 0.827 | F 90% |
| 96 | 9.54 to 9.66 | 0.25 | 0.08 | 0.824 | F 86% |
| 97 | 9.64 to 9.73 | 0.21 | 0.07 | 0.822 | F 81% |
| 98 | 9.70 to 9.79 | 0.19 | 0.07 | 0.820 | F 81% |
| 99 | 9.73 to 9.85 | 0.28 | 0.08 | 0.818 | F 81% |
| 100 | 9.80 to 9.89 | 0.24 | 0.09 | 0.816 | F 75% |
| 101 | 9.87 to 9.99 | 0.31 | 0.08 | 0.814 | F 78% |
| 102 | 9.94 to 10.06 | 0.39 | 0.06 | 0.811 | F 84% |
| 103 | 9.99 to 10.08 | 0.37 | 0.06 | 0.810 | F 90% |
| 104 | 10.08 to 10.17 | 0.29 | 0.08 | 0.807 | F 83% |
| 105 | 10.14 to 10.31 | 0.45 | 0.05 | 0.803 | F 89% |
| 106 | 10.26 to 10.40 | 0.52 | 0.05 | 0.801 | F 88% |
| 107 | 10.34 to 10.50 | 0.58 | 0.06 | 0.798 | F 89% |
| 108 | 10.44 to 10.55 | 0.31 | 0.06 | 0.795 | F 87% |
| 109 | 10.51 to 10.67 | 0.37 | 0.06 | 0.792 | F 83% |
| 110 | 10.58 to 10.76 | 0.50 | 0.04 | 0.788 | F 84% |
| 111 | 10.78 to 10.87 | 0.39 | 0.11 | 0.783 | F 94% |
| 112 | 10.85 to 10.96 | 0.42 | 0.11 | 0.781 | F 92% |
| 113 | 11.07 to 11.10 | 0.31 | 0.01 | 0.775 | F 92% |
| 114 | 11.24 to 11.38 | 0.37 | 0.01 | 0.767 | F 83% |
| 115 | 11.59 to 11.80 | 0.55 | 0.03 | 0.754 | F 90% |
| 116 | 11.78 to 11.94 | 0.44 | 0.01 | 0.747 | F 77% |
| 117 | 11.90 to 11.99 | 0.48 | 0.01 | 0.744 | F 76% |
| 118 | 11.98 to 12.19 | 0.51 | 0.03 | 0.738 | F 82% |
| 119 | 13.17 to 13.27 | 0.41 | 0.02 | 0.698 | F 94% |
| 120 | 13.31 to 13.49 | 0.30 | 0.02 | 0.692 | F 95% |
| 121 | 13.54 to 13.70 | 0.28 | 0.03 | 0.683 | F 89% |
| 122 | 13.89 to 14.08 | 0.32 | 0.01 | 0.670 | F 88% |
| 123 | 14.07 to 14.32 | 0.31 | 0.01 | 0.661 | F 90% |
| 124 | 14.88 to 15.02 | 0.07 | 0.04 | 0.634 | F 91% |
| 125 | 14.94 to 15.12 | 0.13 | 0.05 | 0.631 | F 87% |
| 126 | 15.10 to 15.23 | 0.28 | 0.08 | 0.627 | F 78% |
| 127 | 15.17 to 15.30 | 0.25 | 0.07 | 0.624 | F 83% |
| 128 | 15.27 to 15.44 | 0.21 | 0.04 | 0.620 | F 85% |
| 129 | 15.43 to 15.61 | 0.21 | 0.05 | 0.614 | F 84% |
| 130 | 15.50 to 15.79 | 0.23 | 0.06 | 0.608 | F 79% |
| 131 | 15.68 to 15.94 | 0.18 | 0.06 | 0.600 | F 83% |
| 132 | 15.81 to 16.34 | 0.17 | 0.08 | 0.593 | F 79% |
| 133 | 16.44 to 16.77 | 0.18 | 0.04 | 0.573 | F 79% |
| 134 | 16.62 to 16.90 | 0.21 | 0.06 | 0.568 | F 78% |
| 135 | 16.81 to 17.09 | 0.17 | 0.06 | 0.561 | F 81% |
| 136 | 17.13 to 17.38 | 0.11 | 0.04 | 0.550 | F 84% |
| 137 | 17.54 to 17.69 | 0.11 | 0.03 | 0.537 | F 88% |
| 138 | 17.59 to 17.82 | 0.10 | 0.04 | 0.532 | F 83% |
| 139 | 17.77 to 17.95 | 0.11 | 0.02 | 0.528 | F 81% |
| 140 | 17.91 to 18.14 | 0.11 | 0.03 | 0.522 | F 76% |
| 141 | 18.12 to 18.39 | 0.13 | 0.04 | 0.514 | F 80% |
| 142 | 18.22 to 18.57 | 0.12 | 0.02 | 0.509 | F 78% |
| 143 | 18.49 to 19.06 | 0.12 | 0.02 | 0.496 | F 82% |
| 144 | 18.78 to 19.30 | 0.11 | 0.01 | 0.487 | F 82% |
| 145 | 19.70 to 19.87 | −0.04 | 0.01 | 0.461 | F 88% |
| 146 | 19.81 to 20.05 | −0.02 | 0.01 | 0.457 | F 87% |
| 147 | 20.76 to 20.94 | 0.03 | 0.01 | 0.426 | F 67% |
| 148 | 20.97 to 21.37 | 0.10 | 0.01 | 0.416 | F 74% |
| 149 | 22.16 to 22.30 | 0.14 | 0.02 | 0.383 | F 75% |
| 150 | 22.24 to 22.37 | 0.13 | 0.01 | 0.380 | F 76% |
| 151 | 22.46 to 22.58 | 0.03 | 0.01 | 0.374 | F 72% |
| 152 | 22.58 to 22.89 | 0.05 | 0.02 | 0.368 | F 69% |
| 153 | 22.97 to 23.18 | 0.02 | 0.02 | 0.358 | F 74% |
| 154 | 23.05 to 23.27 | 0.03 | 0.01 | 0.355 | F 73% |
| 155 | 23.22 to 23.42 | 0.04 | 0.02 | 0.350 | F 71% |
| 156 | 23.34 to 23.80 | 0.07 | 0.03 | 0.345 | F 68% |
| 157 | 23.52 to 23.93 | 0.08 | 0.02 | 0.339 | F 66% |
| 158 | 23.87 to 24.18 | 0.11 | 0.02 | 0.331 | F 69% |
| 159 | 23.99 to 24.45 | 0.10 | 0.01 | 0.325 | F 66% |
| 160 | 24.22 to 24.60 | 0.12 | 0.01 | 0.320 | F 66% |
| 161 | 24.43 to 24.65 | 0.13 | 0.01 | 0.317 | F 66% |
| 162 | 24.55 to 24.78 | 0.13 | 0.01 | 0.314 | F 66% |

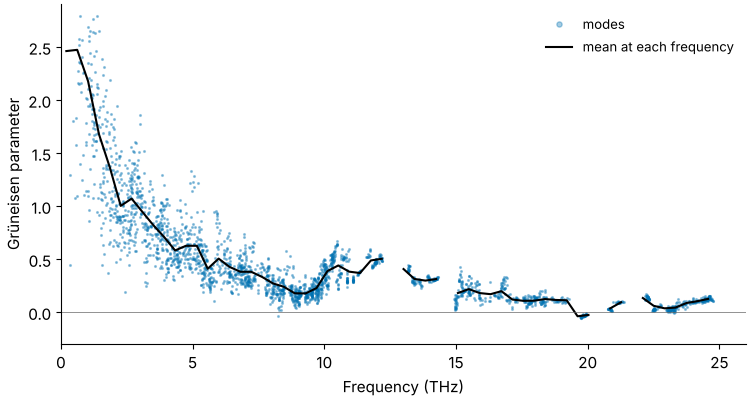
The volume Grüneisen parameters of 2,500 modes of S237 picked at random from the mesh, of which 19 lie outside the plot. A positive one softens as the crystal swells. Modes with a negative one hold 0.8% of the heat capacity at 300 K.

#### Expansion to first order

Warming at a fixed cell builds up a thermal pressure, positive in compression, whose slope with temperature is Σ c·γᵢ/V over the modes, where c is a mode's heat capacity. Letting the cell yield turns that into α = S·Σ c·γ/V. At 300 K, Cv = 2.3874 k per atom and V = 14.119 Å³ per atom, so Cv/V = 2.3346 MPa/K.

| Direction | γ, weighted by heat capacity | Thermal pressure's slope (MPa/K) | α (10⁻⁶/K) |
| --- | --- | --- | --- |
| xx | 0.464 | 1.083 | 1.39 |
| yy | 0.789 | 1.842 | 114.29 |
| zz | 0.562 | 1.313 | 6.21 |
| yz | −0.140 | −0.327 | 5.78 |
| xz | 0.015 | 0.035 | 2.58 |
| xy | 0.000 | −0.001 | 34.45 |

The first three add up to a volume coefficient of 121.9×10⁻⁶/K, and the shears are engineering strains. The tensor's principal values are −1.3, 6.2, 116.9×10⁻⁶/K. Zero-point motion alone swells the static cell by 1.31% in volume. The heat capacity at constant pressure adds T·V·α·C·α, which is 0.0670 k per atom at 300 K.

| T (K) | γ = αBV/Cv | α along a (10⁻⁶/K) | along b | along c | α volume | Volume over the static one (%) | Cp (J/(K mol of atoms)) |
| --- | --- | --- | --- | --- | --- | --- | --- |
| 30 | 2.017 | −5.17 | 52.86 | 2.83 | 44.83 | 1.368 | 2.329 |
| 40 | 1.733 | −5.77 | 65.25 | 4.70 | 57.41 | 1.420 | 3.477 |
| 50 | 1.529 | −5.97 | 74.06 | 6.48 | 67.27 | 1.482 | 4.625 |
| 75 | 1.202 | −5.56 | 87.41 | 10.05 | 84.35 | 1.674 | 7.398 |
| 100 | 1.016 | −4.55 | 94.69 | 12.56 | 95.24 | 1.899 | 9.904 |
| 125 | 0.901 | −3.41 | 99.13 | 14.41 | 102.72 | 2.147 | 12.066 |
| 150 | 0.825 | −2.34 | 102.01 | 15.84 | 108.09 | 2.411 | 13.902 |
| 200 | 0.730 | −0.63 | 105.34 | 17.94 | 115.06 | 2.970 | 16.782 |
| 250 | 0.675 | 0.56 | 107.09 | 19.37 | 119.23 | 3.557 | 18.872 |
| 300 | 0.641 | 1.39 | 108.11 | 20.36 | 121.88 | 4.160 | 20.407 |

Under 30 K the mesh is too coarse for the few modes that count. By 350 K the strain from warming has passed 1.7% in the mean or 3% in one direction, and a theory of first order gives no value.

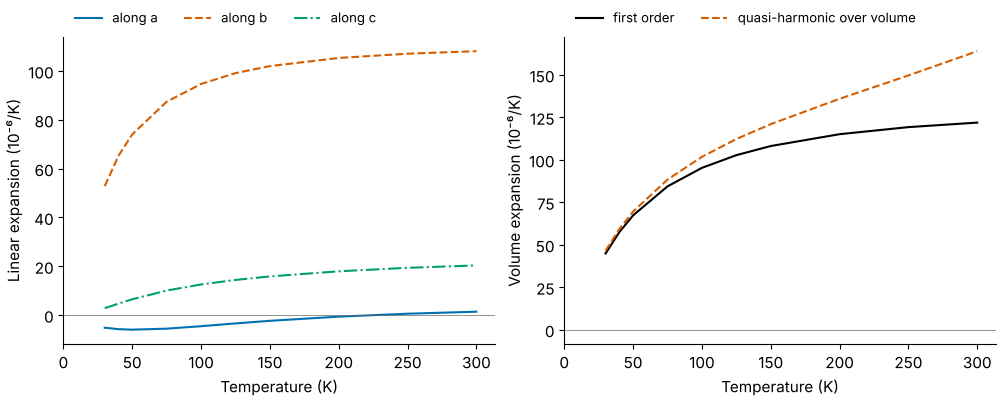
The coefficients of thermal expansion of S237, along the conventional cell's axes to first order (left) and of its volume (right). The first-order curves end before the strain from warming passes 1.7% in the mean or 3% in one direction. The quasi-harmonic curve ends where its least free energy leaves the volumes in the fit, or at 1,000 K.

#### The quasi-harmonic approximation over volume

At each of these volumes the cell's shape and the atoms were relaxed in the static potential, and the phonons were calculated again. Energies are in meV per atom, the static one being measured from the static minimum.

| Change (%) | Volume (Å³/atom) | Static energy | Static pressure (GPa) | Lowest mode (THz) | Mean (THz) | Phonons' free energy at 0 K | 300 K | 600 K | 900 K | In the fit |
| --- | --- | --- | --- | --- | --- | --- | --- | --- | --- | --- |
| −3.5 | 13.625 | 0.77 | 0.529 | 0.10 | 9.711 | 60.24 | 23.46 | −76.32 | −213.42 | yes |
| −2.0 | 13.837 | 0.24 | 0.279 | 0.10 | 9.673 | 60.01 | 22.76 | −77.65 | −215.39 | yes |
| −1.0 | 13.978 | 0.06 | 0.131 | 0.08 | 9.650 | 59.86 | 22.35 | −78.40 | −216.51 | yes |
| 0.0 | 14.119 | 0.00 | 0.000 | 0.09 | 9.626 | 59.72 | 21.91 | −79.25 | −217.77 | yes |
| 1.0 | 14.260 | 0.05 | −0.114 | 0.08 | 9.605 | 59.58 | 21.48 | −80.07 | −218.98 | yes |
| 2.0 | 14.401 | 0.20 | −0.213 | 0.07 | 9.585 | 59.46 | 21.07 | −80.85 | −220.14 | yes |
| 3.5 | 14.613 | 0.56 | −0.332 | 0.07 | 9.559 | 59.30 | 20.49 | −81.96 | −221.80 | yes |
| 5.0 | 14.825 | 1.06 | −0.419 | 0.04 | 9.538 | 59.17 | 19.97 | −82.96 | −223.29 | yes |
| 7.0 | 15.107 | 1.87 | −0.492 | 0.10i | 9.515 | 59.03 | 19.37 | −84.12 | −225.01 | no |
| 9.5 | 15.460 | 2.99 | −0.516 | 0.20i | 9.505 | 58.96 | 19.07 | −84.70 | −225.86 | no |

Modes that are imaginary or under 0.1 THz are left out of the sums, and take their entropy with them. So the fit uses the longest run of volumes round the static one in which a real lowest mode keeps a third of its frequency, the share that is left out changes by under 0.05%, the cell relaxed, and the results lie on smooth curves.

The static energy is fitted by a third-order Birch–Murnaghan curve, which gives the calculated pressures within 0.01 GPa, and the phonons' free energy by a parabola, which misses it at 300 K by at most 0.026 meV per atom. Their sum F is least at the equilibrium volume. There B = V·∂²F/∂V², α = (∂s/∂V)/B with s the entropy, and Cp = Cv + T·V·B·α².

| T (K) | Volume (Å³/atom) | B (GPa) | α volume (10⁻⁶/K) | The same to first order | Cp (J/(K mol of atoms)) |
| --- | --- | --- | --- | --- | --- |
| 0 | 14.2955 | 11.4 | 0.0 | 0.0 | 0.000 |
| 50 | 14.3213 | 11.1 | 69.5 | 67.3 | 4.674 |
| 75 | 14.3498 | 10.8 | 88.3 | 84.3 | 7.438 |
| 100 | 14.3840 | 10.5 | 101.7 | 95.2 | 9.936 |
| 125 | 14.4227 | 10.1 | 112.2 | 102.7 | 12.090 |
| 150 | 14.4647 | 9.8 | 121.0 | 108.1 | 13.920 |
| 200 | 14.5580 | 9.1 | 135.9 | 115.1 | 16.794 |
| 250 | 14.6624 | 8.3 | 149.6 | 119.2 | 18.888 |
| 300 | 14.7777 | 7.6 | 163.9 | 121.9 | 20.441 |

By 350 K the least free energy has left the volumes in the fit, and no value is given.

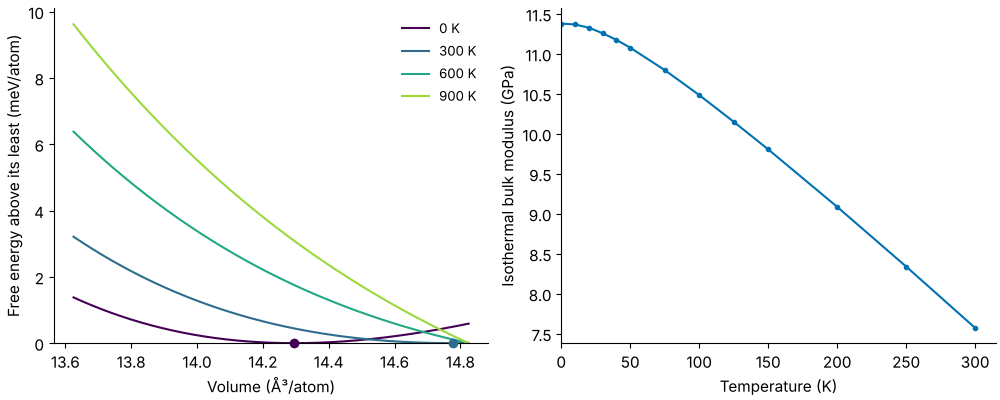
The fitted quasi-harmonic free energy of S237 against volume, each curve measured from its own lowest value, with a dot on each minimum that lies inside the range (left). The bulk modulus is the curvature at the minimum (right).

#### Error bars

The first-order calculation was repeated with a supercell of 1134 atoms, a mesh of 6×4×4 and strains of ±1.0%. Its lowest mode is 0.20 THz. At 300 K the two runs give the following.

| Run | α along a (10⁻⁶/K) | along b | along c | α volume | γ = αBV/Cv | Static B (GPa) | Cp (J/(K mol of atoms)) | Entropy (J/(K mol of atoms)) |
| --- | --- | --- | --- | --- | --- | --- | --- | --- |
| Main | 1.39 | 108.11 | 20.36 | 121.88 | 0.64 | 12.27 | 20.41 | 24.29 |
| Repeated | 6.68 | 105.50 | 20.30 | 122.49 | 0.64 | 12.29 | 20.40 | 24.30 |

The fit over volume was repeated without an outer volume.

| Fit | B (GPa) | α volume (10⁻⁶/K) |
| --- | --- | --- |
| All volumes | 7.57 | 163.91 |
| Without the smallest | 7.53 | 164.42 |

| Value | Source | Arithmetic | Change |
| --- | --- | --- | --- |
| Volume expansion, first order (10⁻⁶/K) | supercell, mesh and strain | 122.49 − 121.88 | 0.61 |
| Volume expansion, first order (10⁻⁶/K) | the two theories | 163.91 − 121.88 | 42.03 |
| Volume expansion, quasi-harmonic over volume (10⁻⁶/K) | the two theories | 121.88 − 163.91 | −42.03 |
| Volume expansion, quasi-harmonic over volume (10⁻⁶/K) | the fit's range | 164.42 − 163.91 | 0.51 |
| Grüneisen parameter, αBV/Cv | supercell, mesh and strain | 0.64 − 0.64 | 0.00 |
| Grüneisen parameter, αBV/Cv | the two theories | 42.03 × 0.0053, which is BV/Cv in 10⁶ K | 0.22 |
| Cp (J/(K mol of atoms)) | supercell, mesh and strain | 20.40 − 20.41 | −0.01 |
| Cp (J/(K mol of atoms)) | the expansion's bar | 2 × 42.03/124.44 × 0.56, which is Cp − Cv; 124.44 is the sum of the principal expansions without their signs | 0.38 |
| Vibrational entropy (J/(K mol of atoms)) | supercell, mesh and strain | 24.30 − 24.29 | 0.01 |
| Static bulk modulus (GPa) | supercell, mesh and strain | 12.29 − 12.27 | 0.02 |
| Bulk modulus, quasi-harmonic over volume (GPa) | the fit's range | 7.53 − 7.57 | −0.04 |

A value's bar is the root of the sum of the squares of its changes, and at least one in the last place that is printed.

### The polymorph's values

| At 300 K | Value | Error bar | The bar covers |
| --- | --- | --- | --- |
| Volume expansion, first order (10⁻⁶/K) | 121.9 | ±42.0 | supercell, mesh and strain; the two theories |
| Volume expansion, quasi-harmonic over volume (10⁻⁶/K) | 163.9 | ±42.0 | the two theories; the fit's range |
| Grüneisen parameter, αBV/Cv | 0.64 | ±0.22 | supercell, mesh and strain; the two theories |
| Cp (J/(K mol of atoms)) | 20.41 | ±0.38 | supercell, mesh and strain; the expansion's bar |
| Vibrational entropy (J/(K mol of atoms)) | 24.29 | ±0.01 | supercell, mesh and strain |
| Static bulk modulus (GPa) | 12.3 | ±0.1 | supercell, mesh and strain |
| Bulk modulus, quasi-harmonic over volume (GPa) | 7.6 | ±0.1 | the fit's range |
| Cp (J/(g K)) | 0.672 | ±0.013 | supercell, mesh and strain; the expansion's bar |
| Debye temperature of the hot limit, from the mean square frequency (K) | 721 | not calculated | nothing |

The linear expansion of S237 at 300 K, to first order and in 10⁻⁶/K, is:

| Run | Along a | Along b | Along c | Least principal value | Middle | Greatest |
| --- | --- | --- | --- | --- | --- | --- |
| Main | 1.4 | 108.1 | 20.4 | −1.3 | 6.2 | 116.9 |
| Repeated with other settings | 6.7 | 105.5 | 20.3 | 3.6 | 5.8 | 113.1 |

As a test, six supercells were drawn from the harmonic phonons' own distribution of displacements, with zero-point motion. This is the rms force that the harmonic constants miss in them, as a share of the whole, at the first of 100, 300 and 600 K where it passes 40%. The test's supercell is smaller than the phonons', and has harmonic constants of its own. A large share need not shift an element's mean frequency much.

| T (K) | All atoms of S237 | F | V | Mn | Pd |
| --- | --- | --- | --- | --- | --- |
| 300 | 37% | 42% | 32% | 26% | 25% |
| 600 | 55% | 61% | 52% | 35% | 35% |

No bar covers anharmonicity beyond the quasi-harmonic level or the functional's error. The potential has no spins, so magnetic order, its heat capacity and its coupling to the lattice are left out. In S237 55% of the rms force at 600 K isn't harmonic, so its values at that temperature and above are rough. For F in S237 42% of the rms force isn't harmonic at 300 K, so that element's motion is rough from there. No separate long-range electric term is added to the phonons, so the splitting of longitudinal from transverse optical modes is missing at Γ and rough near it. Values above room temperature assume that the phase survives.

The route over volume fits a parabola to the phonons' free energy and entropy. On the same volumes, other polynomials give:

| T (K) | Fit | Volume expansion (10⁻⁶/K) | Bulk modulus (GPa) |
| --- | --- | --- | --- |
| 300 | Parabola, as above | 163.9 | 7.6 |
| 300 | Cubic | 128.0 | 9.4 |
| 300 | Quartic | 98.6 | 11.9 |

So these quasi-harmonic values hang on the fit's order, which no bar covers. The higher orders also follow the noise more, so they don't replace the parabola's.

## Thermal conductivity of the lattice of polymorph S237

The phonons here are calculated in the learned interatomic potential that was used for the structure search.

Phonons carry heat in two ways. Each mode travels as a particle until it is scattered, which gives κ = Σ c·v·v·τ/V from its heat capacity c, group velocity v and lifetime τ. Where branches lie closer together than their widths, heat also passes between them like a wave. That second part, the coherence, comes from the terms of the Green–Kubo formula that join two different branches at one wave vector, each weighted by a Lorentzian of their difference in frequency with the sum of their widths. It is negligible in simple crystals, but its share grows with temperature, and it can dominate in large or soft cells. Both need the modes' widths, and so the cubic part of the energy.

### Polymorph S237

The structure (54 atoms in the primitive cell) is at rest in the potential, and its harmonic constants come from a supercell of 3078 atoms.

#### How anharmonic it is

Six supercells were drawn at each temperature from the harmonic phonons' own distribution of displacements, with zero-point motion and without modes under 0.3 THz. The measure is the rms of the force that the harmonic constants miss, over the rms of the whole force. The test's supercell is smaller than the phonons', and has harmonic constants of its own. Perturbation theory is taken here to be rough where that passes 0.4.

| T (K) | All atoms | F | V | Mn | Pd |
| --- | --- | --- | --- | --- | --- |
| 100 | 0.223 | 0.238 | 0.211 | 0.166 | 0.211 |
| 300 | 0.374 | 0.421 | 0.323 | 0.265 | 0.245 |
| 600 | 0.554 | 0.606 | 0.523 | 0.351 | 0.349 |

#### Third-order force constants

Each atom of the primitive cell was moved by ±0.03 Å along each axis, together with each atom within 5.05 Å of it, in a supercell of 216 atoms. That took 75,024 supercells. From the force F on a third atom, Φ = −[F(+,+) − F(+,−) − F(−,+) + F(−,−)]/(4h²), where h is the step. The constants were kept for the 38,298 ordered sets of three atoms, the first in the primitive cell, that all lie within that range of one another. They should not depend on the order of the three, and averaging over the orders changed them by 0.57%. They should also sum to zero over any one atom, since moving the whole crystal costs nothing. The cut-off breaks that rule slightly, and restoring it changed them by 1.47%.

#### Widths

A mode decays into two others, or merges with one, at a rate given by the golden rule, and its width is that rate over 2π. The sum runs over a mesh of 80 wave vectors, of which 42 are distinct, with tetrahedra for the conservation of energy. Natural isotopes add a width that doesn't depend on temperature. Widths here are full widths in THz, and a lifetime is τ = 1/(2π × width). These are the optical modes at Γ. The rule fails for a mode that is wider than its frequency, and overstates the isotopes' width in a flat branch. No separate long-range electric term is added to the phonons, so the splitting of longitudinal from transverse optical modes is missing at Γ and rough near it.

| Mode | THz | Width at 100 K | 300 K | 600 K | From isotopes | Lifetime at 300 K (ps) |
| --- | --- | --- | --- | --- | --- | --- |
| 4 | 0.85 | 0.0605 | 0.1927 | 0.3881 | 0.0000 | 0.826 |
| 5 | 0.94 | 0.0250 | 0.0805 | 0.1625 | 0.0000 | 1.98 |
| 6 | 1.10 | 0.0315 | 0.1040 | 0.2104 | 0.0000 | 1.53 |
| 7 | 1.22 | 0.0366 | 0.1194 | 0.2414 | 0.0000 | 1.33 |
| 8 | 1.39 | 0.0479 | 0.1598 | 0.3248 | 0.0000 | 0.996 |
| 9 | 1.46 | 0.0660 | 0.2102 | 0.4242 | 0.0000 | 0.757 |
| 10 | 1.59 | 0.0266 | 0.0894 | 0.1817 | 0.0001 | 1.78 |
| 11 | 1.69 | 0.0564 | 0.1808 | 0.3652 | 0.0000 | 0.880 |
| 12 | 1.79 | 0.0437 | 0.1413 | 0.2855 | 0.0001 | 1.13 |
| 13 | 1.89 | 0.0795 | 0.2553 | 0.5158 | 0.0000 | 0.623 |
| 14 | 1.93 | 0.0345 | 0.1154 | 0.2347 | 0.0000 | 1.38 |
| 15 | 2.01 | 0.0561 | 0.1791 | 0.3616 | 0.0000 | 0.888 |
| 16 | 2.29 | 0.0783 | 0.2425 | 0.4878 | 0.0002 | 0.656 |
| 17 | 2.33 | 0.0542 | 0.1759 | 0.3571 | 0.0001 | 0.904 |
| 18 | 2.36 | 0.0476 | 0.1587 | 0.3223 | 0.0004 | 1.00 |
| 19 | 2.51 | 0.0283 | 0.0977 | 0.1997 | 0.0004 | 1.62 |
| 20 | 2.58 | 0.0584 | 0.1900 | 0.3841 | 0.0001 | 0.837 |
| 21 | 2.61 | 0.0718 | 0.2330 | 0.4712 | 0.0000 | 0.683 |
| 22 | 2.67 | 0.0595 | 0.2045 | 0.4169 | 0.0000 | 0.778 |
| 23 | 2.76 | 0.0631 | 0.2053 | 0.4159 | 0.0001 | 0.775 |
| 24 | 2.79 | 0.0555 | 0.1792 | 0.3627 | 0.0000 | 0.888 |
| 25 | 2.87 | 0.0636 | 0.2066 | 0.4178 | 0.0000 | 0.770 |
| 26 | 3.00 | 0.0509 | 0.1713 | 0.3494 | 0.0000 | 0.929 |
| 27 | 3.19 | 0.0431 | 0.1442 | 0.2938 | 0.0005 | 1.10 |
| 28 | 3.20 | 0.0573 | 0.1944 | 0.3971 | 0.0003 | 0.818 |
| 29 | 3.20 | 0.0535 | 0.1770 | 0.3593 | 0.0003 | 0.898 |
| 30 | 3.34 | 0.0722 | 0.2390 | 0.4861 | 0.0000 | 0.666 |
| 31 | 3.52 | 0.0544 | 0.1908 | 0.3915 | 0.0001 | 0.834 |
| 32 | 3.57 | 0.0495 | 0.1713 | 0.3507 | 0.0005 | 0.927 |
| 33 | 3.71 | 0.0564 | 0.1998 | 0.4096 | 0.0009 | 0.793 |
| 34 | 3.81 | 0.0600 | 0.2054 | 0.4202 | 0.0000 | 0.775 |
| 35 | 3.87 | 0.0542 | 0.1856 | 0.3796 | 0.0007 | 0.854 |
| 36 | 4.03 | 0.0534 | 0.1908 | 0.3929 | 0.0007 | 0.831 |
| 37 | 4.04 | 0.0569 | 0.1948 | 0.3981 | 0.0009 | 0.813 |
| 38 | 4.17 | 0.0647 | 0.2338 | 0.4830 | 0.0002 | 0.680 |
| 39 | 4.23 | 0.0814 | 0.2923 | 0.6007 | 0.0000 | 0.545 |
| 40 | 4.39 | 0.0614 | 0.2321 | 0.4829 | 0.0001 | 0.685 |
| 41 | 4.40 | 0.0580 | 0.2365 | 0.5018 | 0.0006 | 0.672 |
| 42 | 4.49 | 0.0622 | 0.2421 | 0.5054 | 0.0037 | 0.647 |
| 43 | 4.64 | 0.0784 | 0.2700 | 0.5533 | 0.0000 | 0.589 |
| 44 | 4.72 | 0.0593 | 0.2221 | 0.4612 | 0.0003 | 0.716 |
| 45 | 4.80 | 0.0879 | 0.3111 | 0.6409 | 0.0001 | 0.511 |
| 46 | 4.81 | 0.0543 | 0.1942 | 0.4020 | 0.0014 | 0.814 |
| 47 | 4.88 | 0.0543 | 0.1942 | 0.4002 | 0.0009 | 0.816 |
| 48 | 4.94 | 0.0688 | 0.2344 | 0.4819 | 0.0001 | 0.679 |
| 49 | 4.98 | 0.0582 | 0.2082 | 0.4297 | 0.0004 | 0.763 |
| 50 | 5.03 | 0.0713 | 0.2484 | 0.5115 | 0.0000 | 0.641 |
| 51 | 5.10 | 0.0504 | 0.1929 | 0.4026 | 0.0012 | 0.820 |
| 52 | 5.30 | 0.0876 | 0.3018 | 0.6187 | 0.0002 | 0.527 |
| 53 | 5.32 | 0.0715 | 0.2509 | 0.5164 | 0.0002 | 0.634 |
| 54 | 5.40 | 0.0853 | 0.3360 | 0.7017 | 0.0001 | 0.473 |
| 55 | 5.52 | 0.0717 | 0.2479 | 0.5107 | 0.0003 | 0.641 |
| 56 | 5.57 | 0.0770 | 0.2871 | 0.5967 | 0.0002 | 0.554 |
| 57 | 5.75 | 0.0849 | 0.2960 | 0.6099 | 0.0015 | 0.535 |
| 58 | 5.99 | 0.0936 | 0.3275 | 0.6783 | 0.0004 | 0.485 |
| 59 | 6.09 | 0.0907 | 0.3054 | 0.6315 | 0.0001 | 0.521 |
| 60 | 6.19 | 0.0760 | 0.2745 | 0.5712 | 0.0006 | 0.579 |
| 61 | 6.29 | 0.0643 | 0.2171 | 0.4462 | 0.0005 | 0.731 |
| 62 | 6.40 | 0.0929 | 0.3293 | 0.6793 | 0.0000 | 0.483 |
| 63 | 6.49 | 0.0621 | 0.2184 | 0.4520 | 0.0009 | 0.726 |
| 64 | 6.67 | 0.0747 | 0.2615 | 0.5414 | 0.0004 | 0.608 |
| 65 | 6.73 | 0.1025 | 0.3582 | 0.7476 | 0.0001 | 0.444 |
| 66 | 6.83 | 0.0880 | 0.2948 | 0.6119 | 0.0002 | 0.540 |
| 67 | 6.89 | 0.0834 | 0.2816 | 0.5804 | 0.0001 | 0.565 |
| 68 | 7.02 | 0.0879 | 0.2824 | 0.5761 | 0.0000 | 0.564 |
| 69 | 7.08 | 0.0849 | 0.2790 | 0.5731 | 0.0001 | 0.570 |
| 70 | 7.14 | 0.0651 | 0.2276 | 0.4733 | 0.0000 | 0.699 |
| 71 | 7.27 | 0.0865 | 0.2853 | 0.5885 | 0.0000 | 0.558 |
| 72 | 7.41 | 0.0997 | 0.3214 | 0.6590 | 0.0000 | 0.495 |
| 73 | 7.46 | 0.1294 | 0.3870 | 0.7839 | 0.0000 | 0.411 |
| 74 | 7.72 | 0.0783 | 0.2652 | 0.5530 | 0.0000 | 0.600 |
| 75 | 7.79 | 0.0674 | 0.2119 | 0.4330 | 0.0003 | 0.750 |
| 76 | 7.85 | 0.0763 | 0.2343 | 0.4764 | 0.0007 | 0.677 |
| 77 | 7.92 | 0.0736 | 0.2401 | 0.4997 | 0.0000 | 0.663 |
| 78 | 8.05 | 0.1083 | 0.3367 | 0.6890 | 0.0000 | 0.473 |
| 79 | 8.13 | 0.0688 | 0.2225 | 0.4623 | 0.0002 | 0.715 |
| 80 | 8.23 | 0.0867 | 0.2668 | 0.5491 | 0.0000 | 0.597 |
| 81 | 8.38 | 0.0903 | 0.2750 | 0.5632 | 0.0002 | 0.578 |
| 82 | 8.47 | 0.0954 | 0.3050 | 0.6306 | 0.0000 | 0.522 |
| 83 | 8.69 | 0.1404 | 0.3853 | 0.7731 | 0.0000 | 0.413 |
| 84 | 8.79 | 0.1028 | 0.3126 | 0.6428 | 0.0000 | 0.509 |
| 85 | 8.83 | 0.1233 | 0.3918 | 0.8157 | 0.0003 | 0.406 |
| 86 | 8.88 | 0.1060 | 0.3357 | 0.6995 | 0.0005 | 0.473 |
| 87 | 8.93 | 0.1813 | 0.5205 | 1.0597 | 0.0000 | 0.306 |
| 88 | 8.95 | 0.1092 | 0.3403 | 0.7000 | 0.0000 | 0.468 |
| 89 | 8.99 | 0.0860 | 0.2726 | 0.5690 | 0.0000 | 0.584 |
| 90 | 9.03 | 0.1005 | 0.2858 | 0.5797 | 0.0001 | 0.557 |
| 91 | 9.19 | 0.0907 | 0.2663 | 0.5440 | 0.0000 | 0.598 |
| 92 | 9.20 | 0.0672 | 0.1870 | 0.3772 | 0.0000 | 0.851 |
| 93 | 9.36 | 0.0789 | 0.2345 | 0.4812 | 0.0000 | 0.679 |
| 94 | 9.46 | 0.0705 | 0.2170 | 0.4484 | 0.0000 | 0.733 |
| 95 | 9.51 | 0.1172 | 0.3286 | 0.6619 | 0.0000 | 0.484 |
| 96 | 9.61 | 0.1116 | 0.3116 | 0.6269 | 0.0000 | 0.511 |
| 97 | 9.67 | 0.0974 | 0.2778 | 0.5617 | 0.0001 | 0.573 |
| 98 | 9.71 | 0.1001 | 0.2798 | 0.5634 | 0.0000 | 0.569 |
| 99 | 9.73 | 0.1102 | 0.3016 | 0.6056 | 0.0002 | 0.527 |
| 100 | 9.86 | 0.0883 | 0.2683 | 0.5509 | 0.0003 | 0.592 |
| 101 | 9.99 | 0.1146 | 0.3097 | 0.6210 | 0.0000 | 0.514 |
| 102 | 10.07 | 0.1088 | 0.3000 | 0.6077 | 0.0000 | 0.530 |
| 103 | 10.08 | 0.1053 | 0.2945 | 0.5952 | 0.0000 | 0.540 |
| 104 | 10.16 | 0.1340 | 0.3552 | 0.7100 | 0.0000 | 0.448 |
| 105 | 10.18 | 0.0916 | 0.2566 | 0.5183 | 0.0000 | 0.620 |
| 106 | 10.28 | 0.1393 | 0.3955 | 0.8028 | 0.0009 | 0.401 |
| 107 | 10.39 | 0.1099 | 0.3060 | 0.6197 | 0.0002 | 0.520 |
| 108 | 10.45 | 0.1792 | 0.4739 | 0.9486 | 0.0000 | 0.336 |
| 109 | 10.51 | 0.1571 | 0.4579 | 0.9369 | 0.0000 | 0.348 |
| 110 | 10.75 | 0.1883 | 0.4993 | 0.9951 | 0.0030 | 0.317 |
| 111 | 10.81 | 0.1957 | 0.4888 | 0.9672 | 0.0000 | 0.326 |
| 112 | 10.85 | 0.1339 | 0.3466 | 0.6887 | 0.0000 | 0.459 |
| 113 | 11.07 | 0.1455 | 0.4153 | 0.8399 | 0.0000 | 0.383 |
| 114 | 11.27 | 0.1594 | 0.4189 | 0.8337 | 0.0041 | 0.376 |
| 115 | 11.71 | 0.0978 | 0.2532 | 0.5027 | 0.0000 | 0.629 |
| 116 | 11.92 | 0.1788 | 0.4557 | 0.9103 | 0.0004 | 0.349 |
| 117 | 11.92 | 0.1515 | 0.3866 | 0.7706 | 0.0009 | 0.411 |
| 118 | 12.09 | 0.1554 | 0.4052 | 0.8100 | 0.0008 | 0.392 |
| 119 | 13.17 | 0.1556 | 0.4141 | 0.8291 | 0.0000 | 0.384 |
| 120 | 13.42 | 0.1626 | 0.4752 | 0.9682 | 0.0000 | 0.335 |
| 121 | 13.55 | 0.1433 | 0.3850 | 0.7723 | 0.0003 | 0.413 |
| 122 | 13.91 | 0.2594 | 0.6664 | 1.3425 | 0.0000 | 0.239 |
| 123 | 14.27 | 0.3122 | 0.7826 | 1.5601 | 0.0000 | 0.203 |
| 124 | 14.91 | 0.2557 | 0.5383 | 1.0365 | 0.0001 | 0.296 |
| 125 | 14.95 | 0.2336 | 0.5450 | 1.0712 | 0.0010 | 0.292 |
| 126 | 15.17 | 0.1684 | 0.3957 | 0.7783 | 0.0015 | 0.401 |
| 127 | 15.18 | 0.1302 | 0.2727 | 0.5226 | 0.0068 | 0.569 |
| 128 | 15.38 | 0.1419 | 0.3342 | 0.6603 | 0.0019 | 0.474 |
| 129 | 15.50 | 0.2193 | 0.4978 | 0.9716 | 0.0002 | 0.320 |
| 130 | 15.65 | 0.1814 | 0.4100 | 0.7972 | 0.0005 | 0.388 |
| 131 | 15.67 | 0.2551 | 0.5447 | 1.0502 | 0.0004 | 0.292 |
| 132 | 15.80 | 0.2173 | 0.4947 | 0.9622 | 0.0008 | 0.321 |
| 133 | 16.61 | 0.2684 | 0.5449 | 1.0316 | 0.0005 | 0.292 |
| 134 | 16.69 | 0.1480 | 0.3060 | 0.5820 | 0.0007 | 0.519 |
| 135 | 16.82 | 0.2006 | 0.4144 | 0.7865 | 0.0003 | 0.384 |
| 136 | 17.33 | 0.2290 | 0.4627 | 0.8732 | 0.0000 | 0.344 |
| 137 | 17.55 | 0.2104 | 0.4216 | 0.7937 | 0.0002 | 0.377 |
| 138 | 17.76 | 0.2153 | 0.4293 | 0.8089 | 0.0000 | 0.371 |
| 139 | 17.78 | 0.2914 | 0.5363 | 0.9945 | 0.0000 | 0.297 |
| 140 | 17.97 | 0.4209 | 0.7622 | 1.4080 | 0.0001 | 0.209 |
| 141 | 18.30 | 0.3617 | 0.6659 | 1.2299 | 0.0001 | 0.239 |
| 142 | 18.41 | 0.2612 | 0.4898 | 0.9081 | 0.0000 | 0.325 |
| 143 | 18.46 | 0.3046 | 0.5389 | 0.9882 | 0.0000 | 0.295 |
| 144 | 19.16 | 0.3133 | 0.5546 | 1.0145 | 0.0000 | 0.287 |
| 145 | 19.70 | 0.1300 | 0.2455 | 0.4585 | 0.0000 | 0.648 |
| 146 | 19.94 | 0.1018 | 0.1986 | 0.3730 | 0.0000 | 0.801 |
| 147 | 20.91 | 0.3865 | 0.7161 | 1.3229 | 0.0001 | 0.222 |
| 148 | 20.95 | 0.3450 | 0.6846 | 1.2852 | 0.0000 | 0.232 |
| 149 | 22.17 | 0.2425 | 0.4561 | 0.8398 | 0.0000 | 0.349 |
| 150 | 22.34 | 0.1171 | 0.2377 | 0.4441 | 0.0001 | 0.669 |
| 151 | 22.53 | 0.0569 | 0.1040 | 0.1903 | 0.0001 | 1.53 |
| 152 | 22.66 | 0.0817 | 0.1542 | 0.2836 | 0.0001 | 1.03 |
| 153 | 23.01 | 0.0381 | 0.0801 | 0.1512 | 0.0001 | 1.99 |
| 154 | 23.04 | 0.0352 | 0.0770 | 0.1468 | 0.0001 | 2.06 |
| 155 | 23.27 | 0.0332 | 0.0669 | 0.1250 | 0.0000 | 2.38 |
| 156 | 23.35 | 0.0494 | 0.0994 | 0.1856 | 0.0001 | 1.60 |
| 157 | 23.69 | 0.0934 | 0.1770 | 0.3251 | 0.0001 | 0.899 |
| 158 | 24.02 | 0.0977 | 0.1571 | 0.2766 | 0.0001 | 1.01 |
| 159 | 24.14 | 0.0767 | 0.1361 | 0.2454 | 0.0001 | 1.17 |
| 160 | 24.24 | 0.0964 | 0.1577 | 0.2783 | 0.0001 | 1.01 |
| 161 | 24.42 | 0.0904 | 0.1494 | 0.2644 | 0.0001 | 1.06 |
| 162 | 24.58 | 0.0807 | 0.1313 | 0.2312 | 0.0002 | 1.21 |

Over the whole mesh at 300 K, with the branches numbered by frequency and the means weighted by heat capacity:

| Branch | Mean THz | Heat capacity (kJ/(m³ K)) | Mean speed (km/s) | Mean width (THz) | Particle conductivity (mW/(m K)) |
| --- | --- | --- | --- | --- | --- |
| 1 | 0.60 | 17.9 | 0.873 | 0.0558 | 31.6 |
| 2 | 0.72 | 17.9 | 0.982 | 0.0644 | 35.1 |
| 3 | 0.86 | 17.9 | 0.782 | 0.0814 | 13.1 |
| 4 | 0.99 | 18.1 | 0.831 | 0.0879 | 11.1 |
| 5 | 1.10 | 18.1 | 0.650 | 0.0966 | 6.6 |
| 6 | 1.21 | 18.1 | 0.622 | 0.1039 | 6.1 |
| 7 | 1.31 | 18.0 | 0.449 | 0.1091 | 2.4 |
| 8 | 1.41 | 18.0 | 0.654 | 0.1250 | 4.9 |
| 9 | 1.51 | 18.0 | 0.508 | 0.1343 | 2.8 |
| 10 | 1.61 | 18.0 | 0.443 | 0.1530 | 1.6 |
| 11 | 1.71 | 18.0 | 0.427 | 0.1662 | 1.4 |
| 12 | 1.79 | 18.0 | 0.436 | 0.1586 | 1.6 |
| 13 | 1.88 | 18.0 | 0.419 | 0.1576 | 1.6 |
| 14 | 1.98 | 18.0 | 0.438 | 0.1633 | 1.6 |
| 15 | 2.07 | 17.9 | 0.549 | 0.1663 | 2.3 |
| 16 | 2.16 | 17.9 | 0.488 | 0.1640 | 1.8 |
| 17 | 2.24 | 17.9 | 0.497 | 0.1615 | 1.8 |
| 18 | 2.36 | 17.9 | 0.465 | 0.1539 | 1.7 |
| 19 | 2.45 | 17.9 | 0.477 | 0.1684 | 1.6 |
| 20 | 2.52 | 17.9 | 0.501 | 0.1782 | 1.7 |
| 21 | 2.59 | 17.9 | 0.401 | 0.1841 | 1.1 |
| 22 | 2.66 | 17.8 | 0.405 | 0.1911 | 1.0 |
| 23 | 2.74 | 17.8 | 0.353 | 0.1938 | 0.8 |
| 24 | 2.82 | 17.8 | 0.359 | 0.2070 | 0.7 |
| 25 | 2.90 | 17.8 | 0.368 | 0.2095 | 0.7 |
| 26 | 2.98 | 17.8 | 0.383 | 0.1860 | 0.9 |
| 27 | 3.07 | 17.7 | 0.422 | 0.1881 | 1.1 |
| 28 | 3.17 | 17.7 | 0.431 | 0.1875 | 1.2 |
| 29 | 3.25 | 17.7 | 0.431 | 0.1885 | 1.2 |
| 30 | 3.38 | 17.7 | 0.369 | 0.2010 | 0.8 |
| 31 | 3.50 | 17.6 | 0.547 | 0.1914 | 1.9 |
| 32 | 3.63 | 17.6 | 0.473 | 0.1976 | 1.3 |
| 33 | 3.72 | 17.6 | 0.385 | 0.2106 | 0.8 |
| 34 | 3.80 | 17.6 | 0.277 | 0.1971 | 0.5 |
| 35 | 3.87 | 17.5 | 0.322 | 0.2149 | 0.6 |
| 36 | 3.96 | 17.5 | 0.320 | 0.2084 | 0.6 |
| 37 | 4.04 | 17.5 | 0.346 | 0.2133 | 0.7 |
| 38 | 4.14 | 17.5 | 0.411 | 0.2152 | 0.9 |
| 39 | 4.24 | 17.4 | 0.456 | 0.2424 | 1.0 |
| 40 | 4.32 | 17.4 | 0.368 | 0.2382 | 0.7 |
| 41 | 4.38 | 17.4 | 0.328 | 0.2408 | 0.6 |
| 42 | 4.47 | 17.4 | 0.356 | 0.2488 | 0.6 |
| 43 | 4.56 | 17.3 | 0.378 | 0.2617 | 0.6 |
| 44 | 4.64 | 17.3 | 0.300 | 0.2442 | 0.4 |
| 45 | 4.70 | 17.3 | 0.352 | 0.2589 | 0.6 |
| 46 | 4.78 | 17.3 | 0.393 | 0.2326 | 0.8 |
| 47 | 4.86 | 17.2 | 0.371 | 0.2294 | 0.7 |
| 48 | 4.94 | 17.2 | 0.328 | 0.2470 | 0.5 |
| 49 | 5.05 | 17.2 | 0.332 | 0.2346 | 0.5 |
| 50 | 5.11 | 17.1 | 0.390 | 0.2372 | 0.7 |
| 51 | 5.21 | 17.1 | 0.365 | 0.2489 | 0.6 |
| 52 | 5.30 | 17.1 | 0.295 | 0.2747 | 0.3 |
| 53 | 5.36 | 17.0 | 0.269 | 0.2745 | 0.3 |
| 54 | 5.42 | 17.0 | 0.260 | 0.2974 | 0.3 |
| 55 | 5.53 | 17.0 | 0.271 | 0.2932 | 0.3 |
| 56 | 5.68 | 16.9 | 0.382 | 0.2777 | 0.6 |
| 57 | 5.79 | 16.9 | 0.460 | 0.2985 | 0.9 |
| 58 | 5.95 | 16.8 | 0.591 | 0.2964 | 1.4 |
| 59 | 6.07 | 16.8 | 0.486 | 0.2576 | 1.2 |
| 60 | 6.19 | 16.7 | 0.479 | 0.2598 | 1.0 |
| 61 | 6.31 | 16.6 | 0.329 | 0.2942 | 0.4 |
| 62 | 6.40 | 16.6 | 0.221 | 0.2993 | 0.2 |
| 63 | 6.52 | 16.6 | 0.206 | 0.2601 | 0.2 |
| 64 | 6.63 | 16.5 | 0.273 | 0.2937 | 0.3 |
| 65 | 6.73 | 16.5 | 0.323 | 0.2879 | 0.4 |
| 66 | 6.81 | 16.4 | 0.289 | 0.2942 | 0.3 |
| 67 | 6.90 | 16.4 | 0.340 | 0.3055 | 0.4 |
| 68 | 7.00 | 16.3 | 0.315 | 0.2643 | 0.4 |
| 69 | 7.10 | 16.3 | 0.205 | 0.2593 | 0.2 |
| 70 | 7.17 | 16.2 | 0.311 | 0.2735 | 0.4 |
| 71 | 7.27 | 16.2 | 0.279 | 0.3087 | 0.3 |
| 72 | 7.35 | 16.2 | 0.287 | 0.3091 | 0.3 |
| 73 | 7.58 | 16.0 | 0.468 | 0.3445 | 0.6 |
| 74 | 7.79 | 15.9 | 0.201 | 0.2577 | 0.2 |
| 75 | 7.84 | 15.9 | 0.191 | 0.2503 | 0.2 |
| 76 | 7.88 | 15.9 | 0.226 | 0.2565 | 0.2 |
| 77 | 8.01 | 15.8 | 0.286 | 0.2608 | 0.3 |
| 78 | 8.09 | 15.8 | 0.347 | 0.2917 | 0.5 |
| 79 | 8.21 | 15.7 | 0.300 | 0.2804 | 0.3 |
| 80 | 8.30 | 15.7 | 0.297 | 0.2837 | 0.3 |
| 81 | 8.40 | 15.6 | 0.182 | 0.2809 | 0.1 |
| 82 | 8.45 | 15.6 | 0.163 | 0.2836 | 0.1 |
| 83 | 8.63 | 15.5 | 0.454 | 0.3590 | 0.7 |
| 84 | 8.75 | 15.4 | 0.164 | 0.3519 | 0.1 |
| 85 | 8.81 | 15.4 | 0.198 | 0.3755 | 0.1 |
| 86 | 8.88 | 15.3 | 0.140 | 0.3324 | 0.1 |
| 87 | 8.93 | 15.3 | 0.157 | 0.4221 | 0.1 |
| 88 | 8.98 | 15.3 | 0.186 | 0.3725 | 0.1 |
| 89 | 9.02 | 15.3 | 0.166 | 0.3273 | 0.1 |
| 90 | 9.08 | 15.2 | 0.127 | 0.3071 | 0.1 |
| 91 | 9.23 | 15.1 | 0.241 | 0.2459 | 0.2 |
| 92 | 9.30 | 15.1 | 0.180 | 0.2203 | 0.2 |
| 93 | 9.37 | 15.1 | 0.262 | 0.2575 | 0.3 |
| 94 | 9.48 | 15.0 | 0.245 | 0.2742 | 0.2 |
| 95 | 9.54 | 15.0 | 0.159 | 0.3220 | 0.1 |
| 96 | 9.61 | 14.9 | 0.187 | 0.2808 | 0.1 |
| 97 | 9.68 | 14.9 | 0.199 | 0.2652 | 0.1 |
| 98 | 9.74 | 14.8 | 0.152 | 0.2793 | 0.1 |
| 99 | 9.79 | 14.8 | 0.208 | 0.3326 | 0.1 |
| 100 | 9.85 | 14.8 | 0.177 | 0.2996 | 0.1 |
| 101 | 9.92 | 14.7 | 0.189 | 0.2830 | 0.1 |
| 102 | 10.00 | 14.7 | 0.218 | 0.3341 | 0.2 |
| 103 | 10.05 | 14.7 | 0.152 | 0.3306 | 0.1 |
| 104 | 10.12 | 14.6 | 0.163 | 0.3126 | 0.1 |
| 105 | 10.24 | 14.6 | 0.261 | 0.3322 | 0.2 |
| 106 | 10.31 | 14.5 | 0.217 | 0.3400 | 0.2 |
| 107 | 10.42 | 14.4 | 0.276 | 0.3550 | 0.2 |
| 108 | 10.50 | 14.4 | 0.147 | 0.4840 | 0.0 |
| 109 | 10.58 | 14.3 | 0.278 | 0.4505 | 0.2 |
| 110 | 10.70 | 14.3 | 0.291 | 0.4582 | 0.2 |
| 111 | 10.84 | 14.2 | 0.109 | 0.4044 | 0.0 |
| 112 | 10.89 | 14.2 | 0.209 | 0.4378 | 0.1 |
| 113 | 11.08 | 14.0 | 0.043 | 0.4074 | 0.0 |
| 114 | 11.30 | 13.9 | 0.200 | 0.4255 | 0.1 |
| 115 | 11.68 | 13.6 | 0.328 | 0.2927 | 0.4 |
| 116 | 11.85 | 13.5 | 0.248 | 0.4459 | 0.1 |
| 117 | 11.95 | 13.5 | 0.156 | 0.4096 | 0.1 |
| 118 | 12.12 | 13.4 | 0.268 | 0.3898 | 0.2 |
| 119 | 13.20 | 12.6 | 0.177 | 0.4090 | 0.1 |
| 120 | 13.39 | 12.5 | 0.450 | 0.4823 | 0.3 |
| 121 | 13.63 | 12.4 | 0.392 | 0.4162 | 0.3 |
| 122 | 13.97 | 12.1 | 0.288 | 0.7228 | 0.1 |
| 123 | 14.21 | 12.0 | 0.392 | 0.7271 | 0.2 |
| 124 | 14.96 | 11.5 | 0.244 | 0.5112 | 0.1 |
| 125 | 15.03 | 11.4 | 0.241 | 0.4796 | 0.1 |
| 126 | 15.14 | 11.4 | 0.161 | 0.3653 | 0.1 |
| 127 | 15.22 | 11.3 | 0.275 | 0.4183 | 0.1 |
| 128 | 15.34 | 11.2 | 0.325 | 0.4456 | 0.2 |
| 129 | 15.49 | 11.1 | 0.343 | 0.4973 | 0.2 |
| 130 | 15.64 | 11.0 | 0.590 | 0.4954 | 0.5 |
| 131 | 15.87 | 10.9 | 0.369 | 0.4126 | 0.4 |
| 132 | 16.05 | 10.7 | 1.243 | 0.4468 | 2.4 |
| 133 | 16.59 | 10.4 | 0.602 | 0.4371 | 0.7 |
| 134 | 16.75 | 10.3 | 0.527 | 0.4979 | 0.4 |
| 135 | 16.93 | 10.2 | 0.592 | 0.4432 | 0.5 |
| 136 | 17.25 | 10.0 | 0.421 | 0.4392 | 0.3 |
| 137 | 17.59 | 9.7 | 0.239 | 0.4861 | 0.1 |
| 138 | 17.73 | 9.6 | 0.379 | 0.5230 | 0.2 |
| 139 | 17.85 | 9.6 | 0.377 | 0.5994 | 0.2 |
| 140 | 18.01 | 9.5 | 0.421 | 0.5680 | 0.2 |
| 141 | 18.24 | 9.3 | 0.441 | 0.6541 | 0.2 |
| 142 | 18.38 | 9.2 | 0.544 | 0.5940 | 0.3 |
| 143 | 18.77 | 9.0 | 0.772 | 0.5027 | 0.8 |
| 144 | 19.03 | 8.8 | 0.687 | 0.5807 | 0.5 |
| 145 | 19.78 | 8.4 | 0.249 | 0.2866 | 0.1 |
| 146 | 19.91 | 8.3 | 0.332 | 0.2622 | 0.2 |
| 147 | 20.83 | 7.7 | 0.275 | 0.7912 | 0.1 |
| 148 | 21.17 | 7.5 | 0.508 | 0.5181 | 0.3 |
| 149 | 22.22 | 6.9 | 0.240 | 0.3731 | 0.1 |
| 150 | 22.31 | 6.9 | 0.199 | 0.3469 | 0.0 |
| 151 | 22.51 | 6.8 | 0.193 | 0.1140 | 0.1 |
| 152 | 22.72 | 6.7 | 0.494 | 0.1636 | 0.6 |
| 153 | 23.07 | 6.5 | 0.317 | 0.0817 | 0.5 |
| 154 | 23.17 | 6.4 | 0.429 | 0.0879 | 0.9 |
| 155 | 23.32 | 6.3 | 0.353 | 0.0919 | 0.5 |
| 156 | 23.50 | 6.2 | 0.756 | 0.1034 | 2.4 |
| 157 | 23.73 | 6.1 | 0.669 | 0.1326 | 1.3 |
| 158 | 24.00 | 6.0 | 0.530 | 0.1623 | 0.7 |
| 159 | 24.23 | 5.9 | 0.683 | 0.1321 | 1.4 |
| 160 | 24.40 | 5.8 | 0.507 | 0.1292 | 0.8 |
| 161 | 24.53 | 5.7 | 0.350 | 0.1316 | 0.4 |
| 162 | 24.63 | 5.7 | 0.287 | 0.1448 | 0.2 |

The heat capacity comes to 2.33 MJ/(m³ K), and the last column to 0.196 W/(m K). The mean mode moves at 0.36 km/s and has a width of 0.28 THz, against a mean spacing between branches of 24.78/162 = 0.15 THz. Weighted by the particle conductivity, the median speed is 1.02 km/s, the median lifetime 1.8 ps and the median mean free path 1.6 nm.

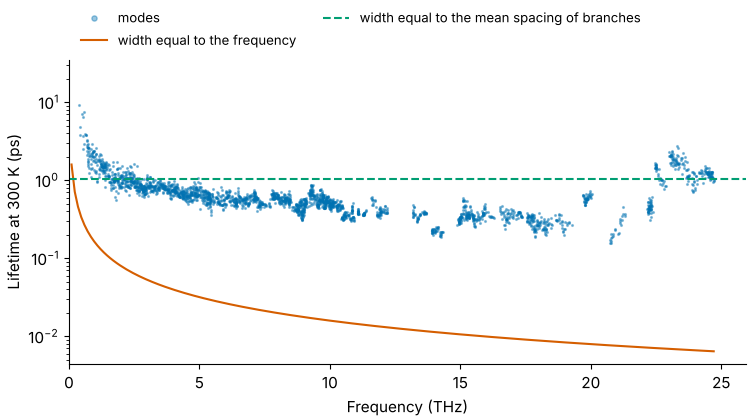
The lifetimes at 300 K of 2,500 modes of S237, picked at random from the mesh's distinct wave vectors. Modes below the dashed line overlap their neighbours, as do some above it where branches crowd. Below the solid line a mode would hardly oscillate, and none of those drawn lies there.

#### The conductivity

Conductivities are in W/(m K). x, y and z are the Cartesian axes in which the conventional cell's unit vectors are a = (1.000, 0.000, 0.000), b = (0.411, 0.912, 0.000), c = (0.349, 0.288, 0.892).

| T (K) | xx | yy | zz | yz | xz | xy | Mean as particles | Mean between branches | Mean in total | Width ÷ frequency, capped at 100%, mean by heat capacity |
| --- | --- | --- | --- | --- | --- | --- | --- | --- | --- | --- |
| 50 | 1.349 | 0.649 | 1.241 | −0.249 | 0.087 | −0.084 | 1.011 | 0.069 | 1.080 | 1.0% |
| 100 | 0.850 | 0.405 | 0.797 | −0.153 | 0.065 | −0.075 | 0.517 | 0.167 | 0.684 | 1.8% |
| 150 | 0.731 | 0.358 | 0.697 | −0.125 | 0.057 | −0.076 | 0.355 | 0.241 | 0.595 | 2.6% |
| 200 | 0.694 | 0.353 | 0.670 | −0.111 | 0.053 | −0.078 | 0.275 | 0.297 | 0.572 | 3.3% |
| 300 | 0.682 | 0.374 | 0.667 | −0.094 | 0.046 | −0.082 | 0.196 | 0.378 | 0.574 | 4.7% |
| 400 | 0.688 | 0.399 | 0.677 | −0.080 | 0.040 | −0.082 | 0.154 | 0.434 | 0.588 | 6.1% |
| 500 | 0.695 | 0.424 | 0.690 | −0.067 | 0.034 | −0.082 | 0.127 | 0.475 | 0.603 | 7.6% |
| 600 | 0.703 | 0.447 | 0.702 | −0.056 | 0.029 | −0.080 | 0.108 | 0.509 | 0.617 | 9.0% |
| 750 | 0.716 | 0.479 | 0.720 | −0.041 | 0.023 | −0.077 | 0.088 | 0.550 | 0.638 | 11.1% |
| 900 | 0.730 | 0.510 | 0.737 | −0.028 | 0.018 | −0.074 | 0.074 | 0.585 | 0.659 | 13.3% |

At 300 K the principal values are 0.334, 0.628 and 0.761, and the terms between branches give 66% of the mean. From 300 to 600 K the mean goes as T to the power 0.10, where particles with a classical heat capacity would give −1. The value at 50 K hangs on few modes, and is the least sure.

With the heat capacity C, the mean conductivity gives the diffusivity κ/C, which sets how fast a change of temperature spreads, and the effusivity √(κC), which sets how much heat a surface takes up.

| T (K) | κ (W/(m K)) | C (MJ/(m³ K)) | Diffusivity (mm²/s) | Effusivity (W √s/(m² K)) |
| --- | --- | --- | --- | --- |
| 100 | 0.684 | 1.15 | 0.595 | 890 |
| 300 | 0.574 | 2.33 | 0.246 | 1160 |
| 600 | 0.617 | 2.74 | 0.225 | 1300 |

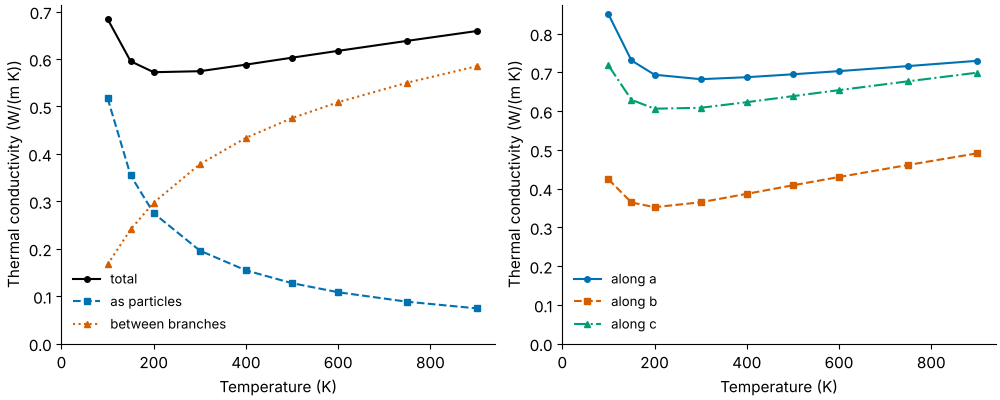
The lattice's thermal conductivity of S237, from the first run (on a mesh, with Lorentzian lines), as the mean over directions with its two parts (left), and in total along the conventional cell's axes (right).

#### Which phonons carry it

| Frequency (THz) | Particle conductivity at 300 K (mW/(m K)) |
| --- | --- |
| 0.00 to 1.24 | 102.4 |
| 1.24 to 2.48 | 28.0 |
| 2.48 to 3.71 | 15.3 |
| 3.71 to 4.95 | 10.1 |
| 4.95 to 6.19 | 7.8 |
| 6.19 to 7.43 | 4.1 |
| 7.43 to 8.67 | 3.5 |
| 8.67 to 9.90 | 2.3 |
| 9.90 to 11.14 | 1.6 |
| 11.14 to 12.38 | 0.8 |
| 12.38 to 13.62 | 0.6 |
| 13.62 to 14.86 | 0.3 |
| 14.86 to 16.10 | 2.9 |
| 16.10 to 17.33 | 3.1 |
| 17.33 to 18.57 | 1.2 |
| 18.57 to 19.81 | 1.4 |
| 19.81 to 21.05 | 0.3 |
| 21.05 to 22.29 | 0.4 |
| 22.29 to 23.52 | 3.8 |
| 23.52 to 24.76 | 6.2 |

| Mean free path up to (nm) | Share of the particle conductivity |
| --- | --- |
| 0.12 | 1.6% |
| 0.24 | 8.0% |
| 0.48 | 22.8% |
| 0.96 | 39.7% |
| 1.9 | 52.3% |
| 3.9 | 66.9% |
| 7.7 | 77.3% |
| 15 | 91.6% |

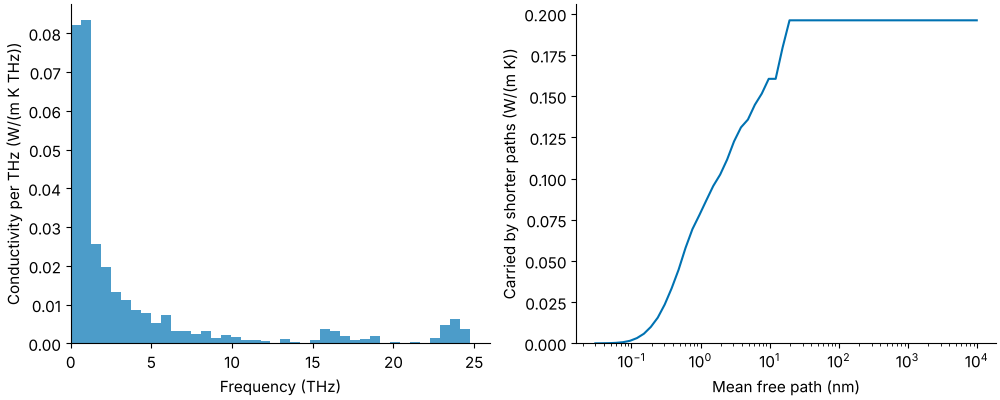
Which phonons of S237 carry the particle part of the conductivity at 300 K, by frequency (left) and accumulated over mean free path (right). Half of it comes from under 1.2 THz, and half from paths shorter than 1.6 nm.

Walls a distance L apart add a rate of about v/L to each mode. This is the mean conductivity with them, taking the terms between branches as unchanged, beside that of an isotopically pure crystal.

| T (K) | Large crystal | L = 10 nm | L = 30 nm | L = 100 nm | L = 1,000 nm | No isotopes |
| --- | --- | --- | --- | --- | --- | --- |
| 100 | 0.684 | 0.443 | 0.538 | 0.617 | 0.675 | 0.685 |
| 300 | 0.574 | 0.529 | 0.552 | 0.566 | 0.573 | 0.574 |
| 600 | 0.617 | 0.602 | 0.611 | 0.615 | 0.617 | 0.617 |

#### Convergence

At 300 K, as means over directions in W/(m K):

| Run | Wave vectors | Range of the constants (Å) | As particles | Between branches | Total |
| --- | --- | --- | --- | --- | --- |
| Main | 80 | 5.05 | 0.196 | 0.378 | 0.574 |
| Coarser mesh | 27 | 5.05 | 0.184 | 0.372 | 0.556 |
| Coarser mesh and shorter range | 27 | 4.14 | 0.174 | 0.377 | 0.551 |

The runs' differences give an error bar on the mean at 300 K. Where the finer mesh gives more, what a mesh misses is taken to go as its spacing.

| Source | Arithmetic | Change (W/(m K)) |
| --- | --- | --- |
| Mesh, carried on to an endless one | (0.574 − 0.556)/(∛(80/27) − 1) | 0.041 |
| Range of the constants | 0.551 − 0.556 | −0.005 |

The root of the sum of their squares is 0.041 W/(m K).

A finite mesh misses the longest sound waves, and relaxation times treat collisions that keep the crystal momentum as if they resisted the flow. Both tend to make the value too low, and leaving out four-phonon scattering and defects makes it too high.

### The polymorph's values

At 300 K the mean is 0.57 ± 0.04 W/(m K). That bar is the mean's alone, and covers the mesh and the range of the third-order constants, but those constants weren't tested against DFT for S237. It doesn't cover the harmonic supercell's size, four-phonon scattering, the shift of frequencies with temperature or defects, which may matter more.

At 300 K S237 conducts 0.682, 0.365 and 0.609 W/(m K) along its conventional axes a, b and c. Half of its particle part comes from mean free paths under 1.6 nm, and grains of 30 nm would bring the mean down to 0.552 W/(m K).

The formula for the coherence counts beating within one layer, chain or molecular unit as flow, even where no force joins that unit to the next. So it can overstate the conductivity across weak bonds, and with it the mean, which the bar doesn't cover. The potential has no spins, so magnetic order, its heat capacity and its coupling to the lattice are left out. In S237 55% of the rms force at 600 K isn't harmonic, so its values at that temperature and above are rough. For F in S237 42% of the rms force isn't harmonic at 300 K, so that element's motion is rough from there. No separate long-range electric term is added to the phonons, so the splitting of longitudinal from transverse optical modes is missing at Γ and rough near it. The values are for a perfect crystal, and assume that the phase survives at each temperature.

The terms between branches here have Lorentzian lines, which overstate the pairs of modes that lie far apart in frequency. A rough test took the modes as damped oscillators instead, with 16 wave vectors, a small supercell and the widths found before. At 300 K it lowers the mean conductivity of S237 by 9%, or 17% in the worst direction. So the values with Lorentzians are probably too high by about that much, which their bars don't cover.

Further known sources of error: the Lorentzian lines, which overstate the terms between branches.

## Inelastic neutron scattering of polymorph S237

The phonons here are calculated in the learned interatomic potential that was used for the structure search.

A neutron that creates a phonon loses that phonon's energy, so the scattering at each momentum transfer Q maps the spectrum. For one mode of angular frequency ω and eigenvector e, the strength is |Σ b·exp(−Q·U·Q/2)·(Q·e)/√m|²·(n + 1)·ħ/(2ω). Σ runs over the primitive cell's N atoms, b is the natural element's coherent scattering length in pymatgen's table, U the atom's mean square displacement, m its mass and n the mode's occupation. The dynamical matrix is taken at Q with the atoms' positions in its phases, so e already holds the phase factor through which the atoms interfere. S(Q, E) is the sum of the strengths in an energy bin, averaged over the directions of Q, and divided by N and by the bin's width. Modes under 0.1 THz are left out.

### Polymorph S237

The phonons are the learned potential's, from a supercell of 3078 atoms. In each of 40 shells of Q, 0.25 1/Å thick, 100 vectors were drawn at random. The table gives S(Q, E) in thousandths of fm² per meV and atom, averaged over ranges of Q in 1/Å. Empty rows are skipped. Below the optical modes the scattering comes from few of the vectors, and is the least sure. Warming fills the low modes, but its thermal factor also weakens every one-phonon line, so the warm spectrum can lie under the cold one at high energies.

| Energy (meV) | 20 K, Q 0 to 2 | 20 K, Q 2 to 4 | 20 K, Q 4 to 6 | 20 K, Q 6 to 8 | 20 K, Q 8 to 10 | 300 K, Q 2 to 10 |
| --- | --- | --- | --- | --- | --- | --- |
| 0.0 to 2.6 | 1.5 | 29.0 | 85.1 | 137.4 | 156.8 | 378.4 |
| 2.6 to 5.2 | 4.3 | 78.2 | 189.9 | 325.4 | 397.2 | 461.9 |
| 5.2 to 7.8 | 3.3 | 59.3 | 141.2 | 217.5 | 304.4 | 245.9 |
| 7.8 to 10.4 | 2.4 | 43.6 | 102.3 | 166.2 | 228.6 | 141.8 |
| 10.4 to 13.0 | 2.5 | 42.6 | 98.6 | 151.4 | 213.2 | 115.5 |
| 13.0 to 15.6 | 1.6 | 23.6 | 53.3 | 83.4 | 118.3 | 54.1 |
| 15.6 to 18.2 | 1.9 | 27.5 | 67.5 | 108.7 | 146.2 | 63.1 |
| 18.2 to 20.8 | 1.9 | 24.4 | 55.4 | 93.2 | 132.2 | 50.9 |
| 20.8 to 23.4 | 2.0 | 20.1 | 46.1 | 80.7 | 112.0 | 39.5 |
| 23.4 to 26.0 | 1.2 | 12.2 | 28.0 | 47.2 | 65.3 | 22.2 |
| 26.0 to 28.6 | 1.7 | 14.8 | 35.4 | 60.1 | 83.2 | 25.1 |
| 28.6 to 31.2 | 1.7 | 12.8 | 30.6 | 51.5 | 70.4 | 19.7 |
| 31.2 to 33.8 | 1.8 | 10.2 | 26.3 | 45.5 | 61.6 | 16.9 |
| 33.8 to 36.4 | 2.1 | 10.1 | 25.9 | 45.5 | 62.6 | 16.8 |
| 36.4 to 39.0 | 3.2 | 12.9 | 34.6 | 60.3 | 83.8 | 19.2 |
| 39.0 to 41.6 | 3.4 | 13.3 | 34.6 | 62.5 | 86.4 | 20.9 |
| 41.6 to 44.2 | 2.6 | 9.5 | 24.0 | 44.3 | 61.9 | 17.0 |
| 44.2 to 46.8 | 1.8 | 5.9 | 15.8 | 29.3 | 39.0 | 10.1 |
| 46.8 to 49.4 | 0.7 | 3.5 | 9.2 | 15.2 | 22.5 | 6.2 |
| 49.4 to 52.0 | 0.4 | 1.8 | 4.8 | 8.5 | 13.0 | 3.4 |
| 52.0 to 54.6 | 0.1 | 0.6 | 1.4 | 2.9 | 4.0 | 1.1 |
| 54.6 to 57.2 | 0.3 | 3.1 | 8.3 | 13.8 | 21.3 | 5.8 |
| 57.2 to 59.8 | 0.2 | 2.2 | 5.7 | 10.3 | 14.8 | 3.9 |
| 59.8 to 62.4 | 0.2 | 2.0 | 5.2 | 8.9 | 13.1 | 3.3 |
| 62.4 to 65.0 | 0.7 | 4.9 | 12.7 | 21.5 | 31.9 | 8.2 |
| 65.0 to 67.6 | 0.3 | 2.0 | 5.2 | 9.1 | 13.3 | 3.4 |
| 67.6 to 70.2 | 0.4 | 2.3 | 6.2 | 11.0 | 15.6 | 4.3 |
| 70.2 to 72.8 | 0.3 | 1.7 | 4.4 | 7.9 | 11.6 | 3.1 |
| 72.8 to 75.4 | 0.7 | 3.1 | 7.9 | 14.2 | 20.2 | 5.4 |
| 75.4 to 78.0 | 0.5 | 1.8 | 4.6 | 8.5 | 11.6 | 3.1 |
| 78.0 to 80.6 | 0.2 | 0.8 | 2.2 | 4.2 | 6.3 | 1.5 |
| 80.6 to 83.2 | 0.4 | 1.3 | 3.9 | 7.1 | 9.2 | 1.6 |
| 85.8 to 88.4 | 0.2 | 1.1 | 3.1 | 5.2 | 7.1 | 1.5 |
| 88.4 to 91.0 | 0.0 | 0.0 | 0.0 | 0.0 | 0.0 | 0.0 |
| 91.0 to 93.6 | 0.4 | 1.7 | 4.5 | 7.9 | 10.9 | 2.1 |
| 93.6 to 96.2 | 0.3 | 1.5 | 4.0 | 6.7 | 9.7 | 1.7 |
| 96.2 to 98.8 | 0.2 | 1.5 | 3.8 | 6.7 | 9.2 | 1.7 |
| 98.8 to 101.4 | 0.2 | 1.7 | 4.3 | 7.1 | 10.5 | 2.0 |
| 101.4 to 104.0 | 0.1 | 0.8 | 2.0 | 3.5 | 4.9 | 1.1 |

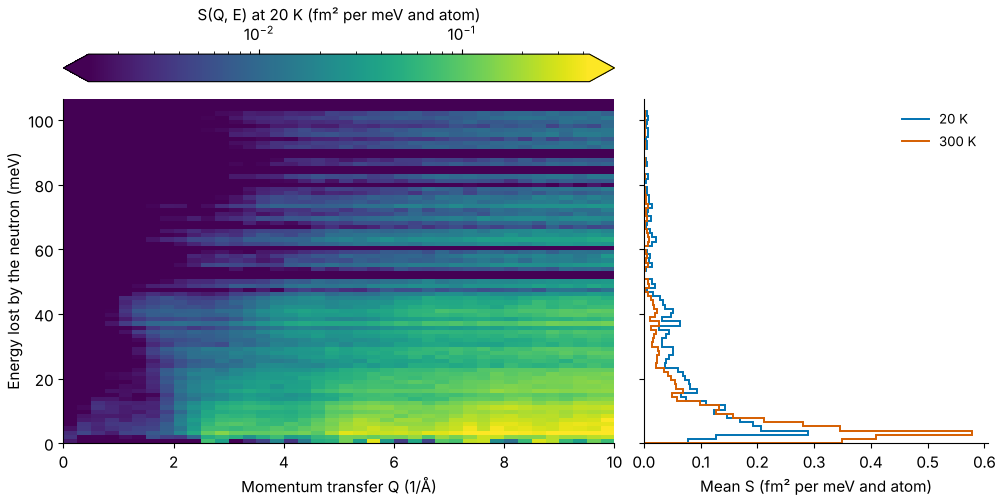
The coherent one-phonon scattering by a powder of S237 at 20 K (left, on a logarithmic scale), and its mean over Q from 2 to 10 1/Å at two temperatures (right). The speckle comes from sampling 100 vectors in each shell of Q.

These are the peaks of the mean spectrum at 20 K. A peak is a bin, 1.30 meV wide, that stands over three combined standard errors above the dip between it and any higher one. The search starts after the first bin that lies wholly above 0.1 THz, and at most the ten highest are listed.

| Energy (meV) | THz | S (fm² per meV and atom) | Standard error of S over ten batches of directions |
| --- | --- | --- | --- |
| 3.2 | 0.79 | 0.2889 | ±0.0062 |
| 11.0 | 2.67 | 0.1427 | ±0.0015 |
| 16.2 | 3.93 | 0.0943 | ±0.0015 |
| 27.9 | 6.76 | 0.0516 | ±0.0008 |
| 34.4 | 8.33 | 0.0446 | ±0.0002 |
| 37.0 | 8.96 | 0.0634 | ±0.0006 |
| 40.9 | 9.90 | 0.0514 | ±0.0005 |
| 48.7 | 11.78 | 0.0198 | ±0.0004 |
| 55.2 | 13.35 | 0.0145 | ±0.0004 |
| 63.0 | 15.24 | 0.0217 | ±0.0004 |

### Limits

As a test, six supercells were drawn from the harmonic phonons' own distribution of displacements, with zero-point motion. This is the rms force that the harmonic constants miss in them, as a share of the whole, at the first of 100, 300 and 600 K where it passes 40%. The test's supercell is smaller than the phonons', and has harmonic constants of its own. A large share need not shift an element's mean frequency much.

| T (K) | All atoms of S237 | F | V | Mn | Pd |
| --- | --- | --- | --- | --- | --- |
| 300 | 37% | 42% | 32% | 26% | 25% |
| 600 | 55% | 61% | 52% | 35% | 35% |

The bars cover the sampling alone. Incoherent scattering, absorption, scattering by several phonons and the modes' widths are left out, as is which Q and E an instrument can reach. In S237 55% of the rms force at 600 K isn't harmonic, so its values at that temperature and above are rough. For F in S237 42% of the rms force isn't harmonic at 300 K, so that element's motion is rough from there. No separate long-range electric term is added to the phonons, so the splitting of longitudinal from transverse optical modes is missing at Γ and rough near it. The potential has no spins, and magnetic scattering is left out.

## Powder patterns and thermal motion of polymorph S237

DFT here is VASP in r²SCAN+rVV10.

The phonons here are calculated in the learned interatomic potential that was used for the structure search.

A powder pattern is how a laboratory would recognise the phase. The lines' places follow from the cell by Bragg's law, λ = 2d sin θ, and their strengths from the structure factor F = Σ f·exp(−2π² g·U·g)·exp(2πi g·r), summed over the atoms. Here g is the reciprocal vector of length 1/d, r an atom's place, U its tensor of mean square displacements, and f its scattering strength. For X-rays f starts at the atomic number and falls with sin θ/λ, and for neutrons it's a fixed length, which doesn't grow with the atomic number. Both come from standard tables for neutral, natural atoms. The wavelength is set to λ = 1.5406 Å (copper Kα₁) throughout.

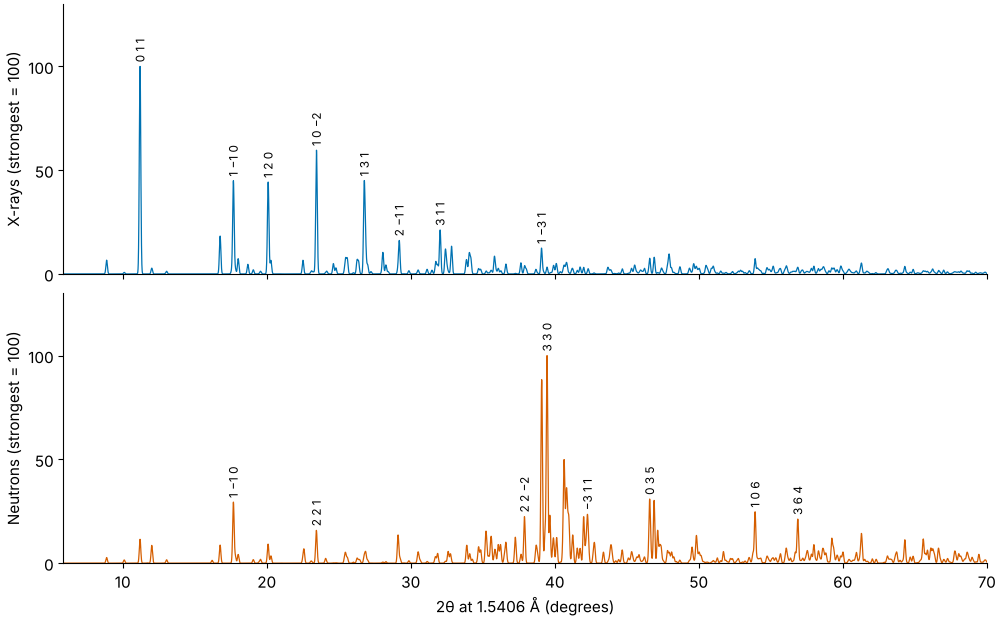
The calculated powder pattern of S237, for X-rays (top) and neutrons (bottom). Lines are given a full width of 0.12°, and some strong peaks are labelled, in the conventional cell of S237, by the reflection that adds the most at their top.

### Polymorph S237

DFT's static cell, in P-1, has a = 8.446, b = 9.719 and c = 11.066 Å, with α = 66.7°, β = 69.8° and γ = 66.0°. The thermal strain comes from the learned potential's phonons in twelve strained cells. To first order it is the elastic compliance times Σ E·γ/V, where E is a mode's energy with its zero-point part, γ its Grüneisen tensor and V the volume. At 300 K that gives 0.22%, 3.40% and 0.83% along a, b and c. The cell then has a = 8.464, b = 10.050 and c = 11.157 Å, with α = 66.0°, β = 69.7° and γ = 66.2°, which is 4.2% larger in volume. The fractional coordinates are left as DFT's.

#### Thermal motion

An atom of mass m has U = Σ E·e·e*/(m·ω²), averaged over the mesh's wave vectors and summed over the branches, where E is a mode's energy with its zero-point part and e the atom's part of its eigenvector. These come from the learned potential's harmonic phonons, on a mesh of 8×6×6. A finite mesh misses a little of the longest waves' motion. At 300 K the distinct sites have the following, in Å², with B = 8π²U for the mean.

| Element and Wyckoff letter | x | y | z | Least U | Middle | Greatest | Mean U | B |
| --- | --- | --- | --- | --- | --- | --- | --- | --- |
| F i | 0.0059 | 0.1706 | 0.9857 | 0.0160 | 0.0323 | 0.0649 | 0.0378 | 2.98 |
| F i | 0.6256 | 0.5222 | 0.3848 | 0.0165 | 0.0426 | 0.1095 | 0.0562 | 4.44 |
| F i | 0.1065 | 0.4377 | 0.8118 | 0.0169 | 0.0222 | 0.0264 | 0.0218 | 1.72 |
| F i | 0.8312 | 0.0144 | 0.6756 | 0.0167 | 0.0200 | 0.0523 | 0.0297 | 2.34 |
| F i | 0.8433 | 0.3515 | 0.5390 | 0.0157 | 0.0396 | 0.1090 | 0.0548 | 4.33 |
| F i | 0.7913 | 0.3893 | 0.0868 | 0.0143 | 0.0221 | 0.0356 | 0.0240 | 1.89 |
| F i | 0.3556 | 0.1239 | 0.7923 | 0.0177 | 0.0377 | 0.0472 | 0.0342 | 2.70 |
| F i | 0.7686 | 0.3946 | 0.8549 | 0.0140 | 0.0215 | 0.0288 | 0.0214 | 1.69 |
| F i | 0.1653 | 0.0486 | 0.5522 | 0.0132 | 0.0240 | 0.0267 | 0.0213 | 1.68 |
| F i | 0.5457 | 0.6566 | 0.6776 | 0.0110 | 0.0221 | 0.0326 | 0.0219 | 1.73 |
| F i | 0.8853 | 0.6197 | 0.6467 | 0.0158 | 0.0168 | 0.0408 | 0.0245 | 1.93 |
| F i | 0.2376 | 0.8947 | 0.7950 | 0.0132 | 0.0239 | 0.0304 | 0.0225 | 1.78 |
| F i | 0.1377 | 0.3763 | 0.6070 | 0.0212 | 0.0470 | 0.0781 | 0.0487 | 3.85 |
| F i | 0.5962 | 0.2361 | 0.7576 | 0.0188 | 0.0248 | 0.0582 | 0.0339 | 2.68 |
| F i | 0.4378 | 0.8203 | 0.4355 | 0.0136 | 0.0250 | 0.0445 | 0.0277 | 2.19 |
| F i | 0.8929 | 0.2910 | 0.3278 | 0.0211 | 0.0306 | 0.0698 | 0.0405 | 3.20 |
| F i | 0.3781 | 0.0506 | 0.0969 | 0.0137 | 0.0257 | 0.0382 | 0.0259 | 2.04 |
| F i | 0.4855 | 0.6509 | 0.9260 | 0.0141 | 0.0188 | 0.0418 | 0.0249 | 1.97 |
| F i | 0.5990 | 0.8977 | 0.7056 | 0.0181 | 0.0196 | 0.0292 | 0.0223 | 1.76 |
| F i | 0.8045 | 0.6614 | 0.8844 | 0.0103 | 0.0229 | 0.0285 | 0.0206 | 1.62 |
| F i | 0.7127 | 0.1214 | 0.9845 | 0.0157 | 0.0255 | 0.0612 | 0.0342 | 2.70 |
| V i | 0.8486 | 0.4624 | 0.3723 | 0.0148 | 0.0187 | 0.0354 | 0.0229 | 1.81 |
| V i | 0.7756 | 0.2431 | 0.0241 | 0.0130 | 0.0149 | 0.0173 | 0.0150 | 1.19 |
| V i | 0.5814 | 0.0701 | 0.7494 | 0.0130 | 0.0176 | 0.0191 | 0.0166 | 1.31 |
| Mn i | 0.3151 | 0.3596 | 0.2140 | 0.0086 | 0.0144 | 0.0209 | 0.0146 | 1.16 |
| Pd b | 0.0000 | 0.0000 | 0.5000 | 0.0093 | 0.0150 | 0.0233 | 0.0158 | 1.25 |
| Pd i | 0.3506 | 0.8538 | 0.6172 | 0.0087 | 0.0151 | 0.0208 | 0.0149 | 1.17 |
| Pd c | 0.0000 | 0.5000 | 0.0000 | 0.0080 | 0.0157 | 0.0182 | 0.0140 | 1.10 |

| T (K) | Mean U of F | Mean U of V | Mean U of Mn | Mean U of Pd |
| --- | --- | --- | --- | --- |
| 0 | 0.0051 | 0.0022 | 0.0020 | 0.0017 |
| 100 | 0.0117 | 0.0066 | 0.0054 | 0.0053 |
| 200 | 0.0211 | 0.0123 | 0.0099 | 0.0100 |
| 300 | 0.0309 | 0.0182 | 0.0146 | 0.0149 |
| 400 | 0.0408 | 0.0241 | 0.0194 | 0.0198 |
| 600 | 0.0608 | 0.0360 | 0.0289 | 0.0296 |
| 900 | 0.0909 | 0.0539 | 0.0433 | 0.0443 |

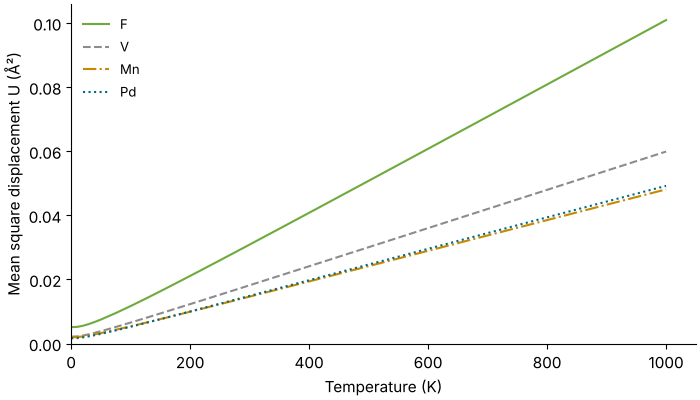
The harmonic mean square displacement along one direction in S237, averaged over directions and over each element's atoms. What remains at 0 K is zero-point motion.

#### The strongest X-ray line, worked through

For 0 1 1, d = 7.8910 Å, so 2θ = 11.20° and sin θ/λ = 0.0634 per Å. Each element's sum is over its atoms in the calculated cell of 54, and holds their phases and thermal factors.

| Element | f (electrons) | Sum, real part | Imaginary part |
| --- | --- | --- | --- |
| F | 8.71 | −0.333 | 0.000 |
| V | 21.80 | 1.632 | 0.000 |
| Mn | 23.89 | −1.779 | 0.000 |
| Pd | 44.79 | −3.942 | 0.000 |

Adding f times each sum gives |F| = 186.4 electrons. The line's strength is |F|² times the number of equivalent reflections, 2, times the Lorentz and polarisation factor (1 + cos²2θ)/(sin²θ·cos θ) = 206.9. Neutrons have the same form without the factor 1 + cos²2θ.

#### Lines

From 2θ = 3.1° to 70°, 322 distinct reflections reach 1% of the strongest for X-rays or for neutrons. These are the 150 strongest. Reflections that overlap are listed apart.

| h k l | d (Å) | 2θ (°) | Equivalents | X-ray F (electrons) | X-ray strength (strongest = 100) | Neutron F (fm) | Neutron strength (strongest = 100) |
| --- | --- | --- | --- | --- | --- | --- | --- |
| 0 0 1 | 9.9455 | 8.88 | 2 | 38.0 | 6.7 | 7.4 | 2.8 |
| 0 1 1 | 7.8910 | 11.20 | 2 | 186.4 | 100.0 | 19.2 | 11.7 |
| 1 1 1 | 7.3582 | 12.02 | 2 | 33.4 | 2.8 | 17.8 | 8.7 |
| 1 1 2 | 5.2841 | 16.76 | 2 | 119.9 | 18.2 | 24.8 | 8.9 |
| 1 −1 0 | 5.0108 | 17.69 | 2 | 198.6 | 44.8 | 48.1 | 29.9 |
| 0 0 2 | 4.9727 | 17.82 | 2 | 44.7 | 2.2 | 15.8 | 3.2 |
| 1 2 1 | 4.9192 | 18.02 | 2 | 82.0 | 7.4 | 18.5 | 4.3 |
| 1 1 −1 | 4.7437 | 18.69 | 2 | 67.6 | 4.6 | 1.1 | 0.0 |
| 1 2 0 | 4.4141 | 20.10 | 2 | 214.8 | 40.3 | 25.9 | 6.7 |
| 0 2 0 | 4.3729 | 20.29 | 2 | 86.9 | 6.5 | 19.0 | 3.6 |
| 0 2 2 | 3.9455 | 22.52 | 2 | 97.5 | 6.6 | 15.7 | 2.0 |
| 2 1 0 | 3.9333 | 22.59 | 2 | 12.1 | 0.1 | 27.8 | 6.2 |
| 2 2 1 | 3.7927 | 23.44 | 2 | 174.7 | 19.4 | 34.1 | 8.7 |
| 1 0 −2 | 3.7885 | 23.46 | 2 | 257.2 | 41.9 | 32.5 | 7.9 |
| 0 2 −1 | 3.6119 | 24.63 | 2 | 93.3 | 5.0 | 4.6 | 0.1 |
| −1 1 2 | 3.5866 | 24.80 | 2 | 71.9 | 2.9 | 5.3 | 0.2 |
| 1 2 3 | 3.4924 | 25.48 | 2 | 111.3 | 6.6 | 24.4 | 3.8 |
| 0 1 3 | 3.4776 | 25.60 | 2 | 115.8 | 7.1 | 15.7 | 1.6 |
| 2 0 2 | 3.3894 | 26.27 | 2 | 112.4 | 6.3 | 19.9 | 2.4 |
| 1 1 −2 | 3.3757 | 26.38 | 2 | 106.2 | 5.6 | 13.9 | 1.1 |
| 1 3 1 | 3.3273 | 26.77 | 2 | 295.9 | 42.0 | 24.0 | 3.4 |
| 1 0 3 | 3.3164 | 26.86 | 2 | 127.9 | 7.8 | 11.4 | 0.7 |
| 0 0 3 | 3.3152 | 26.87 | 2 | 104.6 | 5.2 | 27.6 | 4.4 |
| 2 0 −1 | 3.2991 | 27.01 | 2 | 96.0 | 4.3 | 16.3 | 1.5 |
| 2 1 3 | 3.1767 | 28.07 | 2 | 154.1 | 10.3 | 9.7 | 0.5 |
| 0 2 3 | 3.1538 | 28.27 | 2 | 100.6 | 4.3 | 11.9 | 0.7 |
| 2 3 2 | 3.0640 | 29.12 | 2 | 67.7 | 1.8 | 47.3 | 11.1 |
| 2 −1 1 | 3.0554 | 29.21 | 2 | 196.9 | 15.5 | 0.8 | 0.0 |
| 1 3 3 | 2.9268 | 30.52 | 2 | 68.8 | 1.7 | 33.1 | 5.0 |
| 2 0 3 | 2.8186 | 31.72 | 2 | 72.6 | 1.8 | 26.3 | 2.9 |
| 1 0 −3 | 2.8163 | 31.75 | 2 | 112.9 | 4.2 | 0.7 | 0.0 |
| −1 1 3 | 2.8058 | 31.87 | 2 | 113.4 | 4.3 | 33.7 | 4.7 |
| 3 1 1 | 2.7911 | 32.04 | 2 | 254.6 | 21.2 | 0.6 | 0.0 |
| 3 2 2 | 2.7604 | 32.41 | 2 | 181.3 | 10.5 | 13.7 | 0.8 |
| 1 2 −2 | 2.7526 | 32.50 | 2 | 107.3 | 3.6 | 7.8 | 0.2 |
| 3 2 1 | 2.7448 | 32.60 | 2 | 38.3 | 0.5 | 35.1 | 4.9 |
| 3 1 2 | 2.7319 | 32.75 | 2 | 36.1 | 0.4 | 33.3 | 4.4 |
| 1 −1 3 | 2.7256 | 32.83 | 2 | 206.6 | 13.2 | 10.7 | 0.5 |
| 3 1 0 | 2.6448 | 33.87 | 2 | 84.7 | 2.1 | 28.9 | 3.1 |
| 2 2 4 | 2.6420 | 33.90 | 2 | 102.6 | 3.0 | 40.7 | 6.2 |
| 0 3 3 | 2.6303 | 34.06 | 2 | 168.9 | 8.2 | 1.5 | 0.0 |
| 1 3 −1 | 2.6280 | 34.09 | 2 | 77.7 | 1.7 | 35.1 | 4.5 |
| 1 −2 2 | 2.6215 | 34.18 | 2 | 156.1 | 6.9 | 9.6 | 0.3 |
| 3 2 3 | 2.5824 | 34.71 | 2 | 95.5 | 2.5 | 45.3 | 7.3 |
| −2 1 2 | 2.5714 | 34.86 | 2 | 40.9 | 0.5 | 34.4 | 4.2 |
| −1 2 3 | 2.5473 | 35.20 | 2 | 22.0 | 0.1 | 54.8 | 10.4 |
| 3 3 2 | 2.5430 | 35.26 | 2 | 23.2 | 0.1 | 44.0 | 6.7 |
| 1 0 4 | 2.5332 | 35.41 | 2 | 44.8 | 0.5 | 30.8 | 3.2 |
| 0 2 4 | 2.5233 | 35.55 | 2 | 62.4 | 1.0 | 45.5 | 7.1 |
| −1 3 1 | 2.5198 | 35.60 | 2 | 7.1 | 0.0 | 35.9 | 4.4 |
| 3 0 0 | 2.5189 | 35.61 | 2 | 66.0 | 1.1 | 34.7 | 4.1 |
| 2 −2 0 | 2.5054 | 35.81 | 2 | 180.5 | 8.4 | 34.4 | 4.0 |
| 3 1 3 | 2.5013 | 35.87 | 2 | 21.4 | 0.1 | 34.6 | 4.0 |
| 1 4 2 | 2.4887 | 36.06 | 2 | 48.4 | 0.6 | 36.1 | 4.3 |
| 1 −3 0 | 2.4776 | 36.23 | 2 | 43.4 | 0.5 | 40.5 | 5.4 |
| 2 4 2 | 2.4596 | 36.50 | 2 | 7.6 | 0.0 | 30.1 | 2.9 |
| 3 3 3 | 2.4527 | 36.61 | 2 | 137.8 | 4.6 | 54.4 | 9.6 |
| 2 −2 1 | 2.4116 | 37.26 | 2 | 29.9 | 0.2 | 59.4 | 11.0 |
| 2 3 −1 | 2.3873 | 37.65 | 2 | 146.1 | 4.9 | 17.6 | 0.9 |
| 2 4 3 | 2.3862 | 37.67 | 2 | 44.8 | 0.5 | 31.2 | 3.0 |
| 1 4 3 | 2.3726 | 37.89 | 2 | 45.3 | 0.5 | 59.8 | 10.8 |
| 2 2 −2 | 2.3719 | 37.90 | 2 | 116.0 | 3.0 | 61.7 | 11.5 |
| 2 0 4 | 2.3254 | 38.69 | 2 | 99.5 | 2.1 | 42.5 | 5.3 |
| 3 0 −1 | 2.3231 | 38.73 | 2 | 20.3 | 0.1 | 35.4 | 3.7 |
| 0 2 −3 | 2.3185 | 38.81 | 2 | 40.0 | 0.3 | 36.6 | 3.9 |
| 1 −3 1 | 2.3031 | 39.08 | 2 | 241.3 | 12.3 | 145.8 | 61.0 |
| 3 2 4 | 2.3009 | 39.12 | 2 | 25.1 | 0.1 | 111.6 | 35.6 |
| 0 4 1 | 2.2894 | 39.32 | 2 | 20.1 | 0.1 | 68.6 | 13.3 |
| 3 3 0 | 2.2816 | 39.46 | 2 | 124.7 | 3.2 | 188.4 | 100.0 |
| 0 4 2 | 2.2784 | 39.52 | 2 | 26.1 | 0.1 | 32.5 | 3.0 |
| 0 3 4 | 2.2708 | 39.66 | 2 | 33.1 | 0.2 | 91.5 | 23.4 |
| 3 0 3 | 2.2596 | 39.86 | 2 | 43.2 | 0.4 | 39.5 | 4.3 |
| 2 0 −3 | 2.2576 | 39.90 | 2 | 84.9 | 1.5 | 37.9 | 4.0 |
| −1 1 4 | 2.2557 | 39.93 | 2 | 106.2 | 2.3 | 48.0 | 6.3 |
| 3 −1 0 | 2.2450 | 40.13 | 2 | 94.9 | 1.8 | 66.1 | 11.9 |
| 1 0 −4 | 2.2211 | 40.59 | 2 | 57.0 | 0.6 | 56.9 | 8.7 |
| 0 1 −4 | 2.2177 | 40.65 | 2 | 126.6 | 3.1 | 119.5 | 38.1 |
| 1 2 5 | 2.2166 | 40.67 | 2 | 56.9 | 0.6 | 57.2 | 8.7 |
| 1 −2 3 | 2.2116 | 40.77 | 2 | 99.0 | 1.9 | 40.0 | 4.2 |
| 2 −2 2 | 2.2097 | 40.80 | 2 | 106.3 | 2.2 | 93.1 | 23.0 |
| 2 4 0 | 2.2070 | 40.85 | 2 | 124.5 | 3.0 | 72.4 | 13.9 |
| 3 1 4 | 2.2038 | 40.92 | 2 | 5.9 | 0.0 | 52.1 | 7.2 |
| 2 4 4 | 2.2023 | 40.95 | 2 | 16.4 | 0.1 | 33.4 | 2.9 |
| −2 1 3 | 2.2012 | 40.97 | 2 | 37.7 | 0.3 | 46.7 | 5.7 |
| 1 −1 4 | 2.1998 | 40.99 | 2 | 32.1 | 0.2 | 64.9 | 11.1 |
| 3 4 3 | 2.1893 | 41.20 | 2 | 78.3 | 1.2 | 38.8 | 3.9 |
| 0 4 0 | 2.1864 | 41.26 | 2 | 60.7 | 0.7 | 65.5 | 11.2 |
| 2 1 −3 | 2.1710 | 41.56 | 2 | 97.5 | 1.8 | 53.7 | 7.4 |
| 1 4 4 | 2.1614 | 41.76 | 2 | 132.1 | 3.2 | 52.6 | 7.1 |
| −1 2 4 | 2.1492 | 42.01 | 2 | 132.9 | 3.2 | 94.9 | 22.7 |
| 3 −1 2 | 2.1421 | 42.15 | 2 | 19.1 | 0.1 | 55.6 | 7.7 |
| −3 1 1 | 2.1370 | 42.26 | 2 | 10.8 | 0.0 | 85.5 | 18.2 |
| 2 3 5 | 2.1342 | 42.31 | 2 | 110.6 | 2.2 | 53.0 | 7.0 |
| 3 4 1 | 2.1324 | 42.35 | 2 | 50.4 | 0.4 | 39.2 | 3.8 |
| 2 1 5 | 2.1168 | 42.68 | 2 | 7.2 | 0.0 | 39.8 | 3.9 |
| 1 3 5 | 2.1127 | 42.77 | 2 | 5.9 | 0.0 | 56.5 | 7.8 |
| 0 1 5 | 2.0842 | 43.38 | 2 | 10.3 | 0.0 | 47.6 | 5.4 |
| 1 1 −4 | 2.0627 | 43.86 | 2 | 80.0 | 1.0 | 42.6 | 4.2 |
| 4 1 2 | 2.0602 | 43.91 | 2 | 81.1 | 1.1 | 39.9 | 3.7 |
| −2 3 1 | 2.0260 | 44.69 | 2 | 121.1 | 2.3 | 38.6 | 3.4 |
| 2 5 2 | 1.9991 | 45.33 | 2 | 125.9 | 2.4 | 45.6 | 4.6 |
| −3 1 2 | 1.9621 | 46.23 | 2 | 134.9 | 2.6 | 37.0 | 2.9 |
| 0 3 5 | 1.9479 | 46.59 | 2 | 129.9 | 2.4 | 114.9 | 27.8 |
| 1 −4 0 | 1.9475 | 46.60 | 2 | 182.5 | 4.8 | 28.7 | 1.7 |
| 4 0 1 | 1.9358 | 46.90 | 2 | 180.4 | 4.6 | 118.2 | 29.1 |
| 4 3 4 | 1.9264 | 47.14 | 2 | 13.1 | 0.0 | 53.7 | 5.9 |
| 4 2 4 | 1.9261 | 47.15 | 2 | 67.4 | 0.6 | 69.9 | 10.1 |
| 0 2 −4 | 1.9208 | 47.29 | 2 | 9.7 | 0.0 | 59.9 | 7.4 |
| 3 −2 1 | 1.9169 | 47.39 | 2 | 101.2 | 1.4 | 57.8 | 6.8 |
| 2 5 4 | 1.9005 | 47.82 | 2 | 140.8 | 2.7 | 50.3 | 5.1 |
| 4 4 2 | 1.8964 | 47.93 | 2 | 204.4 | 5.6 | 9.6 | 0.2 |
| 3 4 5 | 1.8958 | 47.95 | 2 | 150.4 | 3.0 | 45.0 | 4.1 |
| −2 1 4 | 1.8839 | 48.27 | 2 | 77.3 | 0.8 | 38.9 | 3.0 |
| 4 1 4 | 1.8387 | 49.54 | 2 | 58.6 | 0.4 | 52.5 | 5.2 |
| 4 1 −1 | 1.8350 | 49.64 | 2 | 187.9 | 4.4 | 18.7 | 0.7 |
| −1 2 5 | 1.8285 | 49.83 | 2 | 122.8 | 1.8 | 72.3 | 9.8 |
| 4 4 1 | 1.8267 | 49.88 | 2 | 65.8 | 0.5 | 40.1 | 3.0 |
| 0 1 −5 | 1.8214 | 50.04 | 2 | 108.2 | 1.4 | 41.6 | 3.2 |
| 0 4 −2 | 1.8059 | 50.50 | 2 | 170.7 | 3.5 | 13.9 | 0.4 |
| −3 2 2 | 1.7890 | 51.01 | 2 | 168.7 | 3.3 | 25.3 | 1.2 |
| 2 5 5 | 1.7663 | 51.71 | 2 | 48.0 | 0.3 | 53.7 | 5.1 |
| 4 5 2 | 1.7037 | 53.76 | 2 | 23.7 | 0.1 | 52.7 | 4.6 |
| 1 0 6 | 1.6993 | 53.91 | 2 | 242.4 | 6.0 | 118.4 | 23.1 |
| 2 6 2 | 1.6636 | 55.16 | 2 | 181.1 | 3.2 | 38.8 | 2.4 |
| 4 0 −2 | 1.6495 | 55.68 | 2 | 154.8 | 2.3 | 53.1 | 4.4 |
| 2 −4 1 | 1.6221 | 56.70 | 2 | 23.3 | 0.0 | 52.9 | 4.3 |
| 4 3 6 | 1.6179 | 56.86 | 2 | 40.4 | 0.1 | 72.9 | 8.1 |
| 3 6 4 | 1.6172 | 56.89 | 2 | 166.0 | 2.5 | 90.7 | 12.5 |
| 3 0 −4 | 1.6019 | 57.48 | 2 | 99.7 | 0.9 | 45.3 | 3.1 |
| 1 −5 0 | 1.6001 | 57.55 | 2 | 8.7 | 0.0 | 51.1 | 3.9 |
| 2 3 7 | 1.5891 | 57.99 | 2 | 192.0 | 3.2 | 75.4 | 8.4 |
| 1 6 4 | 1.5810 | 58.32 | 2 | 146.9 | 1.8 | 56.5 | 4.7 |
| 3 1 −4 | 1.5742 | 58.59 | 2 | 152.1 | 2.0 | 48.0 | 3.3 |
| 3 −3 2 | 1.5685 | 58.83 | 2 | 29.6 | 0.1 | 48.8 | 3.4 |
| 2 1 −5 | 1.5587 | 59.23 | 2 | 178.9 | 2.6 | 89.5 | 11.4 |
| 3 6 5 | 1.5560 | 59.35 | 2 | 117.6 | 1.1 | 66.2 | 6.2 |
| 1 5 −2 | 1.5402 | 60.02 | 2 | 114.1 | 1.0 | 59.6 | 5.0 |
| 5 0 0 | 1.5113 | 61.29 | 2 | 97.8 | 0.7 | 53.3 | 3.8 |
| 2 −1 6 | 1.5110 | 61.30 | 2 | 193.6 | 2.9 | 65.3 | 5.8 |
| −3 3 3 | 1.5109 | 61.31 | 2 | 112.4 | 1.0 | 48.8 | 3.2 |
| 4 −2 3 | 1.4589 | 63.74 | 2 | 123.6 | 1.1 | 58.2 | 4.3 |
| 0 3 −5 | 1.4475 | 64.30 | 2 | 180.3 | 2.2 | 79.7 | 8.0 |
| 2 6 −1 | 1.4222 | 65.59 | 2 | 106.5 | 0.7 | 93.4 | 10.7 |
| 3 0 −5 | 1.4167 | 65.88 | 2 | 132.4 | 1.1 | 68.1 | 5.6 |
| 4 −1 5 | 1.4122 | 66.11 | 2 | 58.8 | 0.2 | 68.4 | 5.7 |
| 6 3 3 | 1.4098 | 66.24 | 2 | 178.4 | 2.1 | 65.6 | 5.2 |
| −2 5 3 | 1.4022 | 66.64 | 2 | 143.2 | 1.3 | 71.5 | 6.1 |
| −1 6 3 | 1.3815 | 67.78 | 2 | 20.0 | 0.0 | 51.1 | 3.1 |
| 5 6 2 | 1.3768 | 68.04 | 2 | 120.7 | 0.9 | 51.6 | 3.1 |
| 3 2 8 | 1.3523 | 69.45 | 2 | 69.0 | 0.3 | 59.7 | 4.0 |

### Limits

As a test, six supercells were drawn from the harmonic phonons' own distribution of displacements, with zero-point motion. This is the rms force that the harmonic constants miss in them, as a share of the whole, at the first of 100, 300 and 600 K where it passes 40%. The test's supercell is smaller than the phonons', and has harmonic constants of its own. A large share need not shift an element's mean frequency much.

| T (K) | All atoms of S237 | F | V | Mn | Pd |
| --- | --- | --- | --- | --- | --- |
| 300 | 37% | 42% | 32% | 26% | 25% |
| 600 | 55% | 61% | 52% | 35% | 35% |

Texture, absorption, anomalous scattering and diffuse scattering are left out. The neutron pattern is the nuclei's alone, with no magnetic lines. In S237 55% of the rms force at 600 K isn't harmonic, so its values at that temperature and above are rough. For F in S237 42% of the rms force isn't harmonic at 300 K, so that element's motion is rough from there. No separate long-range electric term is added to the phonons, so the splitting of longitudinal from transverse optical modes is missing at Γ and rough near it. Fluorescence from Mn would raise the background at this wavelength (copper Kα₁).

## Local structure and the atoms' vibrations of polymorph S237

The phonons here are calculated in the learned interatomic potential that was used for the structure search.

Total scattering and X-ray absorption fine structure see distances between atoms, blurred by vibration. Neighbours tend to move together, so the blur is less than their separate motions would give. For two atoms joined by the unit vector d, the mean square relative displacement is σ² = d·U₁·d + d·U₂·d − 2⟨(d·u₁)(d·u₂)⟩, where U is an atom's own mean square displacement and the last term is summed over all the phonons with their phases.

### Polymorph S237

The phonons are the learned potential's, from a supercell of 3078 atoms and a mesh of 8×6×6 wave vectors. Distances are those of its static structure, with no thermal expansion.

#### Near contacts

Each row is a set of contacts that symmetry makes equal, in the first shell of its two elements. Two elements are listed if their shortest distance is within 1.25 times the larger of their nearest-neighbour distances. A shell ends at the widest gap in their distances that begins within 1.35 times the shortest. σ² is in Å². The last column is the share of the two atoms' separate motion at 300 K that their moving together removes.

| Pair | Length (Å) | In the primitive cell | σ² at 20 K | σ² at 100 K | σ² at 200 K | σ² at 300 K | σ² at 450 K | σ² at 600 K | Correlation |
| --- | --- | --- | --- | --- | --- | --- | --- | --- | --- |
| V–F | 1.685 | 2 | 0.0015 | 0.0015 | 0.0015 | 0.0016 | 0.0018 | 0.0021 | 95% |
| V–F | 1.690 | 2 | 0.0015 | 0.0015 | 0.0016 | 0.0016 | 0.0018 | 0.0021 | 96% |
| V–F | 1.693 | 2 | 0.0016 | 0.0016 | 0.0016 | 0.0016 | 0.0019 | 0.0021 | 95% |
| V–F | 1.698 | 2 | 0.0016 | 0.0016 | 0.0016 | 0.0017 | 0.0019 | 0.0022 | 95% |
| V–F | 1.712 | 2 | 0.0016 | 0.0016 | 0.0017 | 0.0017 | 0.0020 | 0.0023 | 95% |
| V–F | 1.714 | 2 | 0.0016 | 0.0016 | 0.0016 | 0.0017 | 0.0020 | 0.0023 | 98% |
| V–F | 1.718 | 2 | 0.0017 | 0.0017 | 0.0017 | 0.0019 | 0.0022 | 0.0025 | 94% |
| V–F | 1.730 | 2 | 0.0018 | 0.0018 | 0.0019 | 0.0021 | 0.0024 | 0.0029 | 94% |
| V–F | 1.762 | 2 | 0.0018 | 0.0019 | 0.0019 | 0.0021 | 0.0025 | 0.0029 | 97% |
| V–F | 1.833 | 2 | 0.0023 | 0.0023 | 0.0025 | 0.0029 | 0.0036 | 0.0044 | 92% |
| V–F | 1.845 | 2 | 0.0023 | 0.0023 | 0.0025 | 0.0029 | 0.0036 | 0.0045 | 91% |
| V–F | 1.874 | 2 | 0.0023 | 0.0023 | 0.0025 | 0.0028 | 0.0035 | 0.0043 | 90% |
| V–F | 1.875 | 2 | 0.0024 | 0.0025 | 0.0027 | 0.0031 | 0.0040 | 0.0050 | 91% |
| V–F | 1.904 | 2 | 0.0026 | 0.0026 | 0.0030 | 0.0035 | 0.0046 | 0.0057 | 90% |
| V–F | 1.930 | 2 | 0.0025 | 0.0026 | 0.0029 | 0.0034 | 0.0044 | 0.0055 | 88% |
| V–F | 1.930 | 2 | 0.0027 | 0.0028 | 0.0032 | 0.0039 | 0.0051 | 0.0064 | 86% |
| V–F | 2.012 | 2 | 0.0030 | 0.0031 | 0.0037 | 0.0046 | 0.0061 | 0.0078 | 86% |
| V–F | 2.027 | 2 | 0.0033 | 0.0035 | 0.0043 | 0.0055 | 0.0075 | 0.0097 | 84% |
| Mn–F | 1.826 | 2 | 0.0022 | 0.0022 | 0.0023 | 0.0027 | 0.0033 | 0.0041 | 90% |
| Mn–F | 1.830 | 2 | 0.0022 | 0.0022 | 0.0023 | 0.0027 | 0.0033 | 0.0041 | 91% |
| Mn–F | 1.844 | 2 | 0.0023 | 0.0023 | 0.0025 | 0.0029 | 0.0036 | 0.0045 | 91% |
| Mn–F | 1.876 | 2 | 0.0024 | 0.0024 | 0.0026 | 0.0030 | 0.0038 | 0.0048 | 86% |
| Mn–F | 2.073 | 2 | 0.0035 | 0.0036 | 0.0045 | 0.0058 | 0.0079 | 0.0102 | 84% |
| Mn–F | 2.226 | 2 | 0.0047 | 0.0058 | 0.0087 | 0.0119 | 0.0172 | 0.0225 | 67% |
| Pd–F | 1.944 | 2 | 0.0021 | 0.0021 | 0.0022 | 0.0025 | 0.0032 | 0.0039 | 92% |
| Pd–F | 1.948 | 2 | 0.0021 | 0.0021 | 0.0022 | 0.0025 | 0.0032 | 0.0040 | 93% |
| Pd–F | 1.966 | 2 | 0.0021 | 0.0022 | 0.0024 | 0.0028 | 0.0036 | 0.0045 | 92% |
| Pd–F | 1.976 | 2 | 0.0021 | 0.0022 | 0.0025 | 0.0030 | 0.0038 | 0.0048 | 91% |
| Pd–F | 1.984 | 2 | 0.0022 | 0.0022 | 0.0025 | 0.0030 | 0.0039 | 0.0048 | 91% |
| Pd–F | 1.991 | 2 | 0.0023 | 0.0023 | 0.0026 | 0.0030 | 0.0039 | 0.0049 | 90% |
| Pd–F | 2.143 | 2 | 0.0029 | 0.0030 | 0.0037 | 0.0047 | 0.0064 | 0.0082 | 78% |
| Pd–F | 2.155 | 2 | 0.0032 | 0.0035 | 0.0044 | 0.0057 | 0.0079 | 0.0102 | 81% |
| Pd–F | 2.187 | 2 | 0.0032 | 0.0037 | 0.0049 | 0.0065 | 0.0092 | 0.0119 | 81% |

Where a shell is narrow, a measurement sees its thermal σ² and the static variance of its lengths added together. By kind, and split at any gap of over 0.2 Å, these are:

| Pair | Contacts in the primitive cell | Mean length (Å) | Static variance (Å²) | Thermal σ² at 20 K (Å²) | At 300 K | Range of lengths (Å) | Range of σ² at 300 K |
| --- | --- | --- | --- | --- | --- | --- | --- |
| V–F | 36 | 1.813 | 0.0126 | 0.0021 | 0.0027 | 1.685 to 2.027 | 0.0016 to 0.0055 |
| Mn–F | 12 | 1.946 | 0.0229 | 0.0029 | 0.0048 | 1.826 to 2.226 | 0.0027 to 0.0119 |
| Pd–F | 18 | 2.033 | 0.0086 | 0.0025 | 0.0037 | 1.944 to 2.187 | 0.0025 to 0.0065 |

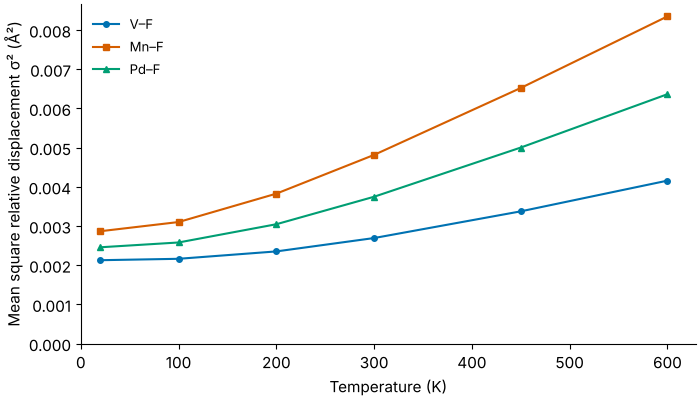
The mean σ² of each kind of near contact in S237. A stiff bond has a small value that rises slowly.

#### Pair distribution

Every pair within 13.5 Å adds a Gaussian of variance σ² at its distance. With ρᵢⱼ(r) the pairs of two elements per Å and per atom, each counted from both of its atoms, ρ the atoms per Å³ and w an element's weight, G(r) = Σ wᵢ·wⱼ·ρᵢⱼ(r)/(⟨w⟩²·r) − 4πr·ρ. Here ρ = 1/14.119. For X-rays w is taken as the atomic number, and for neutrons it is the natural element's scattering length in pymatgen's table. That length is negative for Mn and V, whose pairs with the other elements give negative peaks. At 300 K, in 1/Å²:

| r (Å) | X-rays | neutrons |
| --- | --- | --- |
| 1.20 | −1.07 | −1.07 |
| 1.30 | −1.16 | −1.16 |
| 1.40 | −1.25 | −1.25 |
| 1.50 | −1.34 | −1.34 |
| 1.60 | −1.23 | −1.44 |
| 1.70 | 2.10 | −1.89 |
| 1.80 | 0.94 | −2.58 |
| 1.90 | 2.59 | −1.26 |
| 2.00 | 2.22 | 0.13 |
| 2.10 | −0.27 | −1.33 |
| 2.20 | −0.76 | −1.35 |
| 2.30 | −1.54 | −1.37 |
| 2.40 | −1.24 | 0.76 |
| 2.50 | −0.37 | 4.07 |
| 2.60 | −0.14 | 4.82 |
| 2.70 | −0.48 | 3.38 |
| 2.80 | −0.88 | 1.92 |
| 2.90 | −1.29 | 0.81 |
| 3.00 | −1.60 | 0.02 |
| 3.10 | −1.26 | −0.38 |
| 3.20 | −0.55 | −0.47 |
| 3.30 | −0.68 | −0.61 |
| 3.40 | −0.20 | −0.63 |
| 3.50 | 0.75 | −0.37 |
| 3.60 | 2.76 | −0.47 |
| 3.70 | 2.68 | −0.92 |
| 3.80 | 0.72 | −1.30 |
| 3.90 | −0.09 | −1.33 |
| 4.00 | −0.38 | −1.45 |
| 4.10 | −0.50 | −1.57 |
| 4.20 | −0.39 | −1.28 |
| 4.30 | −0.23 | −0.91 |
| 4.40 | −0.15 | −0.68 |
| 4.50 | −0.10 | −0.39 |
| 4.60 | −0.12 | 0.08 |
| 4.70 | −0.17 | 0.67 |
| 4.80 | −0.06 | 1.37 |
| 4.90 | 0.23 | 2.04 |
| 5.00 | 0.38 | 2.35 |
| 5.10 | 0.45 | 2.21 |
| 5.20 | 0.51 | 1.79 |
| 5.30 | 0.18 | 1.11 |
| 5.40 | −0.37 | 0.35 |
| 5.50 | −0.65 | −0.17 |
| 5.60 | −0.62 | −0.49 |
| 5.70 | −0.24 | −0.69 |
| 5.80 | 0.18 | −0.85 |
| 5.90 | 0.20 | −1.06 |
| 6.00 | −0.11 | −1.19 |
| 6.10 | −0.36 | −1.12 |
| 6.20 | −0.26 | −0.91 |
| 6.30 | −0.01 | −0.70 |
| 6.40 | 0.11 | −0.61 |
| 6.50 | 0.05 | −0.55 |
| 6.60 | −0.07 | −0.40 |
| 6.70 | −0.11 | −0.17 |
| 6.80 | 0.01 | 0.10 |
| 6.90 | 0.22 | 0.41 |
| 7.00 | 0.23 | 0.72 |
| 7.10 | −0.16 | 0.91 |
| 7.20 | −0.43 | 0.98 |
| 7.30 | −0.47 | 1.02 |
| 7.40 | −0.48 | 1.06 |
| 7.50 | −0.43 | 1.00 |
| 7.60 | −0.37 | 0.77 |
| 7.70 | −0.32 | 0.40 |
| 7.80 | −0.18 | 0.00 |
| 7.90 | 0.16 | −0.35 |
| 8.00 | 0.56 | −0.58 |

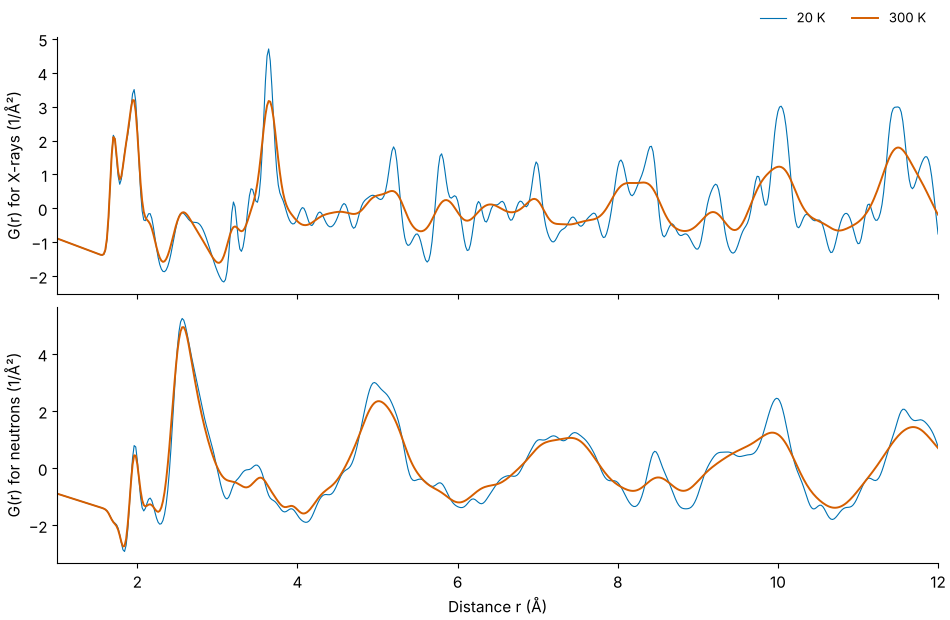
The reduced pair distribution function of S237 at 20 and 300 K, weighted for X-rays and for neutrons. The peaks' widths come from harmonic vibration alone, with no instrument's blur.

#### Kinetic energies and isotopes

An atom's kinetic energy K is half of its share of every mode's energy, and its mean force constant is its mass times its mean square angular frequency. K exceeds the classical 3kT/2 by an amount that, when hot, goes as the force constant over the mass, so among one element's sites the stiffest draws the heavy isotopes most. Modes too soft to count elsewhere are given their classical energy here. For a nominal isotope one unit heavier than the element's mean mass m, whether or not it has one, ln β = (K/kT − 3/2)/(m + 1), to first order in the mass. For the first site below at 300 K that is (48.265/25.852 − 1.5)/(19.00 + 1) = 18.35×10⁻³. Between two phases at equilibrium the difference of their 1000 ln β is the vibrational part of the fractionation, per thousand. In the heaviest elements the nucleus's size matters more.

| Element | Atoms | Nearest neighbour (Å) | K at 20 K (meV) | K at 300 K | K at 600 K | Force constant (N/m) | 1000 ln β at 300 K | At 600 K |
| --- | --- | --- | --- | --- | --- | --- | --- | --- |
| F | 2 | 1.730 | 27.705 | 48.265 | 82.780 | 163 | 18.35 | 5.05 |
| F | 2 | 1.693 | 30.886 | 50.468 | 84.120 | 207 | 22.61 | 6.35 |
| F | 2 | 1.845 | 29.270 | 47.484 | 82.169 | 142 | 16.84 | 4.46 |
| F | 2 | 1.904 | 31.132 | 48.579 | 82.778 | 161 | 18.96 | 5.05 |
| F | 2 | 1.712 | 30.231 | 49.835 | 83.707 | 193 | 21.39 | 5.95 |
| F | 2 | 1.875 | 28.372 | 46.843 | 81.810 | 131 | 15.60 | 4.11 |
| F | 2 | 1.690 | 31.394 | 50.598 | 84.197 | 210 | 22.86 | 6.42 |
| F | 2 | 1.874 | 28.656 | 47.105 | 81.965 | 136 | 16.11 | 4.26 |
| F | 2 | 1.944 | 34.595 | 50.147 | 83.615 | 187 | 21.99 | 5.86 |
| F | 2 | 1.876 | 31.213 | 48.314 | 82.611 | 156 | 18.45 | 4.89 |
| F | 2 | 1.844 | 30.383 | 47.989 | 82.450 | 151 | 17.82 | 4.73 |
| F | 2 | 1.930 | 31.177 | 48.494 | 82.727 | 159 | 18.79 | 5.00 |
| F | 2 | 1.714 | 30.051 | 49.775 | 83.679 | 193 | 21.27 | 5.92 |
| F | 2 | 1.698 | 31.810 | 50.538 | 84.130 | 207 | 22.75 | 6.36 |
| F | 2 | 1.930 | 30.324 | 48.138 | 82.533 | 153 | 18.10 | 4.81 |
| F | 2 | 1.762 | 29.650 | 48.679 | 82.935 | 167 | 19.15 | 5.20 |
| F | 2 | 1.685 | 32.434 | 50.919 | 84.376 | 215 | 23.48 | 6.60 |
| F | 2 | 1.830 | 30.221 | 48.076 | 82.516 | 153 | 17.98 | 4.80 |
| F | 2 | 1.833 | 28.977 | 47.331 | 82.093 | 140 | 16.54 | 4.39 |
| F | 2 | 1.826 | 29.252 | 47.372 | 82.116 | 140 | 16.62 | 4.41 |
| F | 2 | 1.718 | 29.379 | 49.080 | 83.269 | 179 | 19.93 | 5.52 |
| V | 2 | 1.693 | 37.167 | 54.181 | 86.230 | 735 | 11.47 | 3.23 |
| V | 2 | 1.718 | 33.496 | 50.817 | 84.148 | 552 | 8.97 | 2.45 |
| V | 2 | 1.685 | 37.419 | 54.055 | 86.164 | 730 | 11.38 | 3.21 |
| Mn | 2 | 1.826 | 28.140 | 47.438 | 82.193 | 414 | 5.99 | 1.60 |
| Pd | 1 | 1.948 | 18.004 | 43.086 | 79.827 | 391 | 1.55 | 0.41 |
| Pd | 2 | 1.944 | 17.721 | 42.915 | 79.732 | 374 | 1.49 | 0.39 |
| Pd | 1 | 2.143 | 14.556 | 41.187 | 78.789 | 210 | 0.87 | 0.22 |

### Limits

As a test, six supercells were drawn from the harmonic phonons' own distribution of displacements, with zero-point motion. This is the rms force that the harmonic constants miss in them, as a share of the whole, at the first of 100, 300 and 600 K where it passes 40%. The test's supercell is smaller than the phonons', and has harmonic constants of its own. A large share need not shift an element's mean frequency much.

| T (K) | All atoms of S237 | F | V | Mn | Pd |
| --- | --- | --- | --- | --- | --- |
| 300 | 37% | 42% | 32% | 26% | 25% |
| 600 | 55% | 61% | 52% | 35% | 35% |

The motion is harmonic, so the peaks are symmetric. These values have no error bar of their own. The potential has no spins, so magnetic order, its heat capacity and its coupling to the lattice are left out. In S237 55% of the rms force at 600 K isn't harmonic, so its values at that temperature and above are rough. For F in S237 42% of the rms force isn't harmonic at 300 K, so that element's motion is rough from there. No separate long-range electric term is added to the phonons, so the splitting of longitudinal from transverse optical modes is missing at Γ and rough near it.
